# Simulated properties of MnSnOF6, polymorph S24

The nominal charges in MnSnOF6 are Mn +4, Sn +4, O -2 and F -1. A structure search gave the polymorphs and their orderings their names. “The learned potential” is the interatomic potential of that search. These logs supplement a report on the compound, whose other calculations supply the inputs that aren't derived here.

S24, an ordered state, as relaxed in r²SCAN+rVV10 with no U, in fractional coordinates:
Pm; a 6.693, b 8.102, c 10.646, α 90.0, β 90.1, γ 90.0
Mn 1b 0.290 0.500 0.065
Mn 1b 0.734 0.500 0.565
Mn 1a 0.289 0.000 0.433
Mn 1a 0.735 0.000 0.933
Sn 1b 0.298 0.500 0.431
Sn 1b 0.725 0.500 0.932
Sn 1a 0.300 0.000 0.066
Sn 1a 0.724 0.000 0.565
O 2c 0.139 0.253 0.805
O 2c 0.139 0.247 0.691
F 1a 0.810 0.000 0.743
F 1a 0.215 0.000 0.243
F 2c 0.729 0.756 0.567
F 1a 0.437 0.000 0.612
F 1a 0.587 0.000 0.112
F 1a 0.999 0.000 0.500
F 1a 0.022 0.000 0.005
F 1b 0.438 0.500 0.886
F 1b 0.212 0.500 0.254
F 1a 0.418 0.000 0.896
F 1a 0.605 0.000 0.395
F 2c 0.293 0.756 0.068
F 1b 0.607 0.500 0.103
F 1b 0.586 0.500 0.386
F 1b 0.417 0.500 0.602
F 1b 0.001 0.500 0.997
F 2c 0.292 0.256 0.428
F 1b 0.020 0.500 0.492
F 1b 0.809 0.500 0.755
F 2c 0.730 0.744 0.930
Mn has 6 F at 2.07–2.16 Å; Sn has 6 F at 1.97–1.98 Å; O–O contacts of 1.21 Å.
By those neighbours, no two Mn share an anion; no two Sn share an anion. All the bonds between cations and anions together form isolated groups and a three-dimensional network.

A calculation below may use another cell or other axes, or relax the structure again.

## Molecular dynamics of MnSnOF6, polymorph S24

Classical molecular dynamics in a learned interatomic potential, by velocity Verlet with stochastic rescaling of the velocities and of the cell, which sample the constant-temperature, constant-pressure ensemble. It asks whether the structure survives heat, where it melts, and how its atoms move. The nuclei are classical, which overstates the heat capacity and the expansion of light or stiffly bound atoms near room temperature, and understates their motion. The potential has no explicit electrons or spins. The runs last tens of picoseconds in small boxes, so surviving them shows that nothing happens quickly, and says nothing of slow decomposition.

### The box

Relaxed again in the learned potential, the cell has 36 atoms, with a = 6.671, b = 8.087 and c = 10.720 Å, α = 90.0°, β = 90.0° and γ = 90.0°. Its volume is 16.065 Å³ per atom, 0.2% more than in r²SCAN+rVV10. This is the smallest cell with its shortest edges, and all directions below refer to it.

| Atom | Element | x | y | z |
| --- | --- | --- | --- | --- |
| 1 | O | 0.1413 | 0.0035 | 0.5561 |
| 2 | O | 0.1413 | 0.4965 | 0.5561 |
| 3 | O | 0.1413 | 0.9965 | 0.4439 |
| 4 | O | 0.1413 | 0.5035 | 0.4439 |
| 5 | F | 0.8043 | 0.7500 | 0.4919 |
| 6 | F | 0.2156 | 0.7500 | 0.9927 |
| 7 | F | 0.7308 | 0.5082 | 0.3191 |
| 8 | F | 0.7308 | 0.9918 | 0.3191 |
| 9 | F | 0.4388 | 0.7500 | 0.3598 |
| 10 | F | 0.5850 | 0.7500 | 0.8612 |
| 11 | F | 0.9983 | 0.7500 | 0.2530 |
| 12 | F | 0.0233 | 0.7500 | 0.7575 |
| 13 | F | 0.4388 | 0.2500 | 0.6402 |
| 14 | F | 0.2156 | 0.2500 | 0.0073 |
| 15 | F | 0.4157 | 0.7500 | 0.6504 |
| 16 | F | 0.6085 | 0.7500 | 0.1486 |
| 17 | F | 0.2914 | 0.5083 | 0.8208 |
| 18 | F | 0.2914 | 0.9917 | 0.8208 |
| 19 | F | 0.6085 | 0.2500 | 0.8514 |
| 20 | F | 0.5850 | 0.2500 | 0.1388 |
| 21 | F | 0.4157 | 0.2500 | 0.3496 |
| 22 | F | 0.9983 | 0.2500 | 0.7470 |
| 23 | F | 0.2914 | 0.0083 | 0.1792 |
| 24 | F | 0.2914 | 0.4917 | 0.1792 |
| 25 | F | 0.0233 | 0.2500 | 0.2425 |
| 26 | F | 0.8043 | 0.2500 | 0.5081 |
| 27 | F | 0.7308 | 0.4918 | 0.6809 |
| 28 | F | 0.7308 | 0.0082 | 0.6809 |
| 29 | Mn | 0.2890 | 0.2500 | 0.8180 |
| 30 | Mn | 0.7351 | 0.2500 | 0.3170 |
| 31 | Mn | 0.2890 | 0.7500 | 0.1820 |
| 32 | Mn | 0.7351 | 0.7500 | 0.6830 |
| 33 | Sn | 0.2991 | 0.2500 | 0.1817 |
| 34 | Sn | 0.7246 | 0.2500 | 0.6836 |
| 35 | Sn | 0.2991 | 0.7500 | 0.8183 |
| 36 | Sn | 0.7246 | 0.7500 | 0.3164 |

It was repeated 2×2×2 times, which gives 288 atoms and a box 13.3 Å wide at its narrowest. The time step was 2 fs, set by the lightest atom.

### Heating until it flows

Three independent runs began at 100 K and were heated at 20 K/ps at zero pressure, with the cell free to change size and shape. The first run's table has every element. Each row is a mean over 2 ps. An element's order is the projection of its 20 strongest Bragg amplitudes on those of the crystal at rest, Re Σ F(hkl) F₀(hkl)* / Σ |F₀(hkl)|². Vibration lowers it gently, and melting takes it to 0. Its move is the mean squared shift, in Å², of its atoms' mean positions since two rows before. The order counts as lost from where its mean over the atoms stays under 0.25, which sliding layers or turning groups can bring about too. The box flows from where every element's move stays over 1.5 Å².

| T (K) | Enthalpy (meV/atom) | V (Å³/atom) | O order | F order | Mn order | Sn order | Mean order | O move | F move | Mn move | Sn move |
| --- | --- | --- | --- | --- | --- | --- | --- | --- | --- | --- | --- |
| 120 | 0.0 | 16.057 | 0.94 | 0.97 | 0.99 | 0.99 | 0.97 | 0.00 | 0.00 | 0.00 | 0.00 |
| 160 | 10.9 | 16.086 | 0.91 | 0.95 | 0.99 | 0.99 | 0.95 | 0.14 | 0.00 | 0.00 | 0.00 |
| 200 | 20.4 | 16.055 | 0.89 | 0.94 | 0.98 | 0.98 | 0.95 | 0.34 | 0.00 | 0.00 | 0.00 |
| 240 | 29.9 | 16.138 | 0.88 | 0.94 | 0.98 | 0.99 | 0.94 | 0.26 | 0.00 | 0.00 | 0.00 |
| 280 | 41.9 | 16.116 | 0.88 | 0.94 | 0.98 | 0.98 | 0.94 | 0.39 | 0.00 | 0.00 | 0.00 |
| 320 | 51.0 | 16.211 | 0.85 | 0.93 | 0.98 | 0.98 | 0.93 | 0.17 | 0.00 | 0.00 | 0.00 |
| 360 | 57.4 | 16.187 | 0.83 | 0.92 | 0.98 | 0.98 | 0.92 | 0.23 | 0.00 | 0.00 | 0.00 |
| 400 | 70.9 | 16.079 | 0.83 | 0.90 | 0.97 | 0.98 | 0.91 | 0.14 | 0.00 | 0.00 | 0.00 |
| 440 | 80.5 | 16.064 | 0.82 | 0.88 | 0.96 | 0.97 | 0.89 | 0.10 | 0.00 | 0.00 | 0.00 |
| 480 | 92.4 | 16.257 | 0.81 | 0.89 | 0.96 | 0.97 | 0.90 | 0.08 | 0.00 | 0.00 | 0.00 |
| 520 | 100.4 | 16.250 | 0.81 | 0.87 | 0.96 | 0.97 | 0.89 | 0.11 | 0.01 | 0.00 | 0.00 |
| 560 | 114.7 | 16.165 | 0.81 | 0.85 | 0.95 | 0.96 | 0.87 | 0.09 | 0.01 | 0.00 | 0.01 |
| 600 | 123.1 | 16.301 | 0.80 | 0.87 | 0.96 | 0.97 | 0.88 | 0.08 | 0.01 | 0.00 | 0.00 |
| 640 | 137.1 | 16.192 | 0.78 | 0.84 | 0.95 | 0.96 | 0.86 | 0.11 | 0.01 | 0.01 | 0.01 |
| 680 | 142.7 | 16.400 | 0.79 | 0.84 | 0.94 | 0.96 | 0.86 | 0.10 | 0.01 | 0.00 | 0.00 |
| 720 | 150.2 | 16.273 | 0.78 | 0.83 | 0.94 | 0.95 | 0.85 | 0.09 | 0.01 | 0.00 | 0.00 |
| 760 | 174.3 | 16.229 | 0.75 | 0.80 | 0.93 | 0.95 | 0.82 | 0.10 | 0.02 | 0.01 | 0.01 |
| 800 | 179.2 | 16.167 | 0.77 | 0.80 | 0.93 | 0.94 | 0.83 | 0.09 | 0.02 | 0.02 | 0.02 |
| 840 | 188.5 | 16.412 | 0.74 | 0.80 | 0.93 | 0.94 | 0.82 | 0.10 | 0.08 | 0.02 | 0.03 |
| 880 | 189.4 | 16.266 | 0.74 | 0.80 | 0.93 | 0.95 | 0.82 | 0.08 | 0.03 | 0.02 | 0.02 |
| 920 | 211.2 | 16.300 | 0.68 | 0.70 | 0.90 | 0.93 | 0.74 | 0.13 | 0.14 | 0.07 | 0.05 |
| 960 | 223.1 | 16.366 | 0.71 | 0.73 | 0.92 | 0.94 | 0.77 | 0.11 | 0.09 | 0.02 | 0.02 |
| 1000 | 238.8 | 16.565 | 0.63 | 0.67 | 0.90 | 0.90 | 0.72 | 0.20 | 0.34 | 0.07 | 0.09 |
| 1040 | 251.1 | 16.702 | 0.53 | 0.59 | 0.87 | 0.91 | 0.65 | 0.24 | 0.40 | 0.11 | 0.09 |
| 1080 | 250.7 | 16.384 | 0.55 | 0.51 | 0.79 | 0.84 | 0.58 | 0.23 | 0.65 | 0.25 | 0.23 |
| 1120 | 275.5 | 16.517 | 0.54 | 0.53 | 0.83 | 0.86 | 0.60 | 0.15 | 0.68 | 0.05 | 0.07 |
| 1160 | 272.9 | 16.567 | 0.56 | 0.50 | 0.82 | 0.87 | 0.59 | 0.15 | 0.50 | 0.03 | 0.04 |
| 1200 | 301.9 | 16.632 | 0.53 | 0.52 | 0.84 | 0.88 | 0.60 | 0.19 | 0.59 | 0.07 | 0.06 |
| 1240 | 289.9 | 16.396 | 0.49 | 0.52 | 0.87 | 0.89 | 0.60 | 0.16 | 1.14 | 0.18 | 0.18 |
| 1280 | 321.8 | 16.895 | 0.51 | 0.53 | 0.84 | 0.87 | 0.60 | 0.27 | 1.12 | 0.06 | 0.06 |
| 1320 | 333.8 | 17.110 | 0.47 | 0.50 | 0.82 | 0.85 | 0.57 | 0.20 | 1.33 | 0.06 | 0.08 |
| 1360 | 348.7 | 16.756 | 0.50 | 0.46 | 0.77 | 0.81 | 0.54 | 0.24 | 1.46 | 0.14 | 0.13 |
| 1400 | 346.5 | 16.789 | 0.49 | 0.48 | 0.80 | 0.83 | 0.56 | 0.19 | 1.32 | 0.04 | 0.05 |
| 1440 | 367.6 | 16.716 | 0.49 | 0.43 | 0.76 | 0.81 | 0.52 | 0.18 | 1.24 | 0.21 | 0.22 |
| 1480 | 376.9 | 16.905 | 0.42 | 0.44 | 0.77 | 0.80 | 0.51 | 0.27 | 1.43 | 0.08 | 0.11 |
| 1520 | 374.4 | 16.827 | 0.43 | 0.45 | 0.78 | 0.81 | 0.52 | 0.20 | 1.63 | 0.05 | 0.06 |
| 1560 | 374.5 | 16.794 | 0.45 | 0.46 | 0.81 | 0.84 | 0.54 | 0.45 | 1.31 | 0.14 | 0.13 |
| 1600 | 396.4 | 17.051 | 0.46 | 0.45 | 0.80 | 0.85 | 0.54 | 4.01 | 1.68 | 0.13 | 0.13 |
| 1640 | 445.5 | 17.417 | 0.39 | 0.41 | 0.71 | 0.77 | 0.48 | 2.42 | 1.94 | 0.27 | 0.15 |
| 1680 | 453.1 | 17.823 | 0.22 | 0.32 | 0.61 | 0.67 | 0.38 | 12.15 | 3.24 | 1.06 | 0.52 |
| 1720 | 481.3 | 18.565 | 0.13 | 0.25 | 0.49 | 0.55 | 0.30 | 41.75 | 3.82 | 1.41 | 0.76 |
| 1760 | 496.9 | 19.802 | 0.08 | 0.14 | 0.31 | 0.38 | 0.18 | 56.23 | 5.14 | 2.41 | 1.52 |
| 1800 | 507.3 | 21.017 | 0.08 | 0.08 | 0.20 | 0.27 | 0.11 | 70.01 | 5.72 | 3.87 | 1.56 |
| 1840 | 551.9 | 21.206 | 0.09 | 0.03 | 0.15 | 0.16 | 0.06 | 50.16 | 8.21 | 3.58 | 4.39 |
| 1880 | 606.9 | 21.836 | 0.06 | 0.01 | 0.06 | 0.11 | 0.03 | 46.32 | 11.03 | 6.84 | 6.14 |
| 1920 | 613.3 | 22.098 | 0.02 | 0.00 | 0.03 | 0.04 | 0.01 | 63.32 | 17.86 | 12.65 | 12.17 |
| 1960 | 619.4 | 22.139 | 0.00 | 0.00 | 0.02 | 0.00 | 0.00 | 52.44 | 21.50 | 18.12 | 17.05 |
| 2000 | 648.8 | 23.062 | 0.02 | -0.01 | 0.00 | 0.00 | 0.00 | 67.51 | 26.94 | 20.82 | 22.77 |

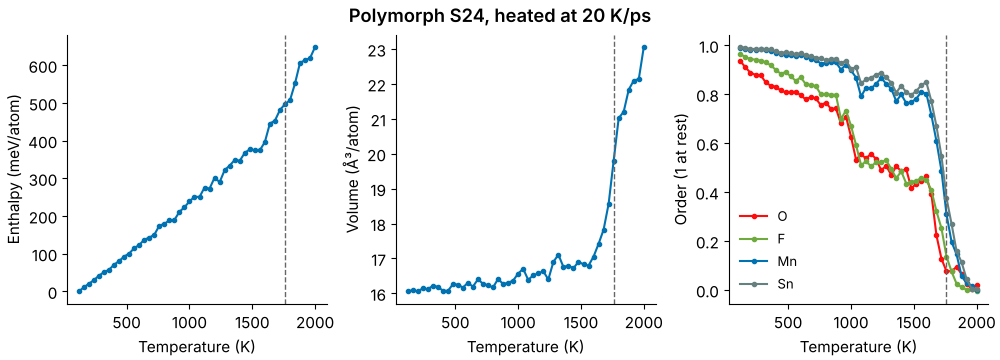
The enthalpy (from the first point), volume and each element's order as polymorph S24 is heated at 20 K/ps in the learned potential. The dashed line, at 1760 K, is where the order's mean over the atoms falls under 0.25 for good.

Heated at 20 K/ps, the crystal lost its order at about 1760 K and flowed from there. A perfect crystal with no surface superheats at this rate, so it would melt below where it flowed.

Another run, with the order's mean over the atoms, and the least move among the elements:

| T (K) | Enthalpy (meV/atom) | V (Å³/atom) | Mean order | Move |
| --- | --- | --- | --- | --- |
| 120 | 0.0 | 16.132 | 0.97 | 0.00 |
| 160 | 10.1 | 16.105 | 0.96 | 0.00 |
| 200 | 22.1 | 16.117 | 0.95 | 0.00 |
| 240 | 30.7 | 16.050 | 0.93 | 0.00 |
| 280 | 41.2 | 16.089 | 0.92 | 0.00 |
| 320 | 53.3 | 16.119 | 0.91 | 0.00 |
| 360 | 63.3 | 16.209 | 0.91 | 0.00 |
| 400 | 70.8 | 16.188 | 0.90 | 0.00 |
| 440 | 78.9 | 16.236 | 0.89 | 0.00 |
| 480 | 92.9 | 16.046 | 0.88 | 0.00 |
| 520 | 105.1 | 16.195 | 0.88 | 0.00 |
| 560 | 111.7 | 16.185 | 0.87 | 0.00 |
| 600 | 124.8 | 16.249 | 0.87 | 0.00 |
| 640 | 138.0 | 16.236 | 0.85 | 0.01 |
| 680 | 140.4 | 16.230 | 0.85 | 0.01 |
| 720 | 158.8 | 16.296 | 0.84 | 0.00 |
| 760 | 176.0 | 16.514 | 0.82 | 0.01 |
| 800 | 171.7 | 16.471 | 0.82 | 0.01 |
| 840 | 196.7 | 16.329 | 0.75 | 0.04 |
| 880 | 199.7 | 16.429 | 0.74 | 0.02 |
| 920 | 211.9 | 16.424 | 0.75 | 0.05 |
| 960 | 226.5 | 16.533 | 0.72 | 0.05 |
| 1000 | 242.9 | 16.588 | 0.70 | 0.07 |
| 1040 | 239.0 | 16.464 | 0.71 | 0.05 |
| 1080 | 252.3 | 16.356 | 0.61 | 0.11 |
| 1120 | 261.7 | 16.502 | 0.63 | 0.05 |
| 1160 | 292.8 | 16.481 | 0.64 | 0.14 |
| 1200 | 295.5 | 16.529 | 0.59 | 0.25 |
| 1240 | 310.1 | 16.727 | 0.59 | 0.11 |
| 1280 | 307.3 | 16.563 | 0.53 | 0.07 |
| 1320 | 330.2 | 16.811 | 0.57 | 0.10 |
| 1360 | 346.8 | 16.910 | 0.55 | 0.22 |
| 1400 | 354.6 | 16.983 | 0.54 | 0.07 |
| 1440 | 369.4 | 16.997 | 0.56 | 0.11 |
| 1480 | 384.6 | 17.012 | 0.55 | 0.12 |
| 1520 | 398.5 | 17.086 | 0.54 | 0.09 |
| 1560 | 391.2 | 17.103 | 0.51 | 0.13 |
| 1600 | 410.2 | 17.203 | 0.47 | 0.16 |
| 1640 | 434.2 | 17.196 | 0.41 | 0.29 |
| 1680 | 449.3 | 17.307 | 0.39 | 0.44 |
| 1720 | 468.0 | 17.524 | 0.30 | 0.55 |
| 1760 | 493.9 | 18.136 | 0.25 | 1.84 |
| 1800 | 524.7 | 18.997 | 0.12 | 3.24 |
| 1840 | 568.6 | 19.652 | 0.05 | 4.33 |
| 1880 | 580.3 | 19.841 | 0.00 | 7.17 |
| 1920 | 609.2 | 21.623 | 0.01 | 14.25 |
| 1960 | 651.9 | 23.164 | 0.00 | 12.78 |
| 2000 | 655.6 | 23.704 | 0.01 | 13.34 |

Another run, with the order's mean over the atoms, and the least move among the elements:

| T (K) | Enthalpy (meV/atom) | V (Å³/atom) | Mean order | Move |
| --- | --- | --- | --- | --- |
| 120 | 0.0 | 16.076 | 0.97 | 0.00 |
| 160 | 12.1 | 16.084 | 0.96 | 0.00 |
| 200 | 21.4 | 16.077 | 0.95 | 0.00 |
| 240 | 31.4 | 16.104 | 0.94 | 0.00 |
| 280 | 42.7 | 16.237 | 0.92 | 0.00 |
| 320 | 52.3 | 16.257 | 0.91 | 0.00 |
| 360 | 62.9 | 16.142 | 0.91 | 0.00 |
| 400 | 75.8 | 16.284 | 0.91 | 0.00 |
| 440 | 82.5 | 16.183 | 0.89 | 0.00 |
| 480 | 92.2 | 16.249 | 0.88 | 0.00 |
| 520 | 105.9 | 16.282 | 0.87 | 0.00 |
| 560 | 117.2 | 16.331 | 0.86 | 0.00 |
| 600 | 128.1 | 16.319 | 0.86 | 0.00 |
| 640 | 132.8 | 16.208 | 0.85 | 0.00 |
| 680 | 151.1 | 16.387 | 0.84 | 0.00 |
| 720 | 162.4 | 16.425 | 0.83 | 0.01 |
| 760 | 170.3 | 16.427 | 0.82 | 0.01 |
| 800 | 174.9 | 16.253 | 0.80 | 0.01 |
| 840 | 194.5 | 16.406 | 0.77 | 0.01 |
| 880 | 193.2 | 16.480 | 0.78 | 0.02 |
| 920 | 211.7 | 16.416 | 0.78 | 0.02 |
| 960 | 218.2 | 16.403 | 0.77 | 0.04 |
| 1000 | 241.8 | 16.513 | 0.74 | 0.05 |
| 1040 | 248.7 | 16.422 | 0.69 | 0.06 |
| 1080 | 261.4 | 16.497 | 0.64 | 0.08 |
| 1120 | 281.3 | 16.617 | 0.64 | 0.06 |
| 1160 | 277.4 | 16.602 | 0.60 | 0.20 |
| 1200 | 298.0 | 16.771 | 0.55 | 0.05 |
| 1240 | 305.4 | 16.702 | 0.56 | 0.14 |
| 1280 | 315.2 | 16.971 | 0.58 | 0.09 |
| 1320 | 327.2 | 16.934 | 0.57 | 0.05 |
| 1360 | 350.1 | 16.928 | 0.56 | 0.11 |
| 1400 | 349.4 | 16.873 | 0.54 | 0.05 |
| 1440 | 364.1 | 16.781 | 0.56 | 0.08 |
| 1480 | 363.8 | 16.746 | 0.55 | 0.10 |
| 1520 | 373.9 | 16.904 | 0.55 | 0.05 |
| 1560 | 386.6 | 16.733 | 0.54 | 0.19 |
| 1600 | 408.4 | 17.266 | 0.51 | 0.13 |
| 1640 | 432.9 | 17.419 | 0.42 | 0.62 |
| 1680 | 455.3 | 18.341 | 0.33 | 0.60 |
| 1720 | 481.5 | 18.604 | 0.23 | 1.11 |
| 1760 | 509.0 | 19.187 | 0.14 | 1.44 |
| 1800 | 511.3 | 19.837 | 0.15 | 1.45 |
| 1840 | 543.5 | 20.531 | 0.11 | 2.75 |
| 1880 | 580.8 | 21.012 | 0.11 | 3.91 |
| 1920 | 579.1 | 21.148 | 0.07 | 2.88 |
| 1960 | 614.3 | 22.355 | 0.02 | 8.51 |
| 2000 | 658.1 | 22.117 | 0.02 | 11.95 |
| 2040 | 679.7 | 22.776 | 0.00 | 11.54 |

Read in the same way, the runs give:

| Run | Order lost (K) | Flows (K) |
| --- | --- | --- |
| 1 | 1760 | 1760 |
| 2 | 1760 | 1760 |
| 3 | 1720 | 1840 |

Over 3 independent heating runs the order was lost at 1747 ± 20 K. That error is the runs' scatter, and leaves out the potential's own. It is the standard error of the mean, or half the step between rows if that is larger.

### The crystal beside its own melt

A second copy of the box was melted, and cooled to 1280 K. That melt and the crystal were each followed there for 8 ps at zero pressure. The enthalpy is from the crystal at rest. Errors are from five blocks, and are doubled, since blocks so short are correlated.

|  | Enthalpy (meV/atom) | V (Å³/atom) |
| --- | --- | --- |
| Crystal | 350.8 ± 9.4 | 16.726 ± 0.083 |
| Melt | 435.1 ± 6.9 | 20.460 ± 0.248 |

So the heat of melting at that temperature is 435.1 − 350.8 = 84 ± 12 meV per atom, and the volume changes by 20.460/16.726 − 1 = 22%. A melt that is thick at that temperature may not have had time to settle, which those errors leave out.

A surface takes away the barrier to melting, so such a melt was stacked on a slab of the crystal 46.4 Å thick, cut across the c axis where that leaves the least dipole. That gave 864 atoms, 75.9 Å long, with two interfaces of 210 Å². Copies settled for 4 ps at each temperature and then ran for 40 ps at zero pressure. Melting takes up heat and freezing gives it out, so the enthalpy shows which side grows. The table has it in meV per atom, from the mean of each run's first three values.

| Time (ps) | 1030 K | 1160 K | 1290 K | 1420 K | 1550 K | 1670 K |
| --- | --- | --- | --- | --- | --- | --- |
| 1 | 1.2 | 0.6 | -6.8 | -1.6 | -3.5 | -3.1 |
| 3 | 3.0 | 3.3 | 6.3 | -4.4 | -2.0 | 0.7 |
| 5 | -4.2 | -3.9 | 0.5 | 5.9 | 5.5 | 2.3 |
| 7 | -3.4 | -0.1 | 0.5 | -2.7 | 5.7 | 10.9 |
| 9 | -8.8 | 7.2 | -7.4 | -2.5 | 8.2 | 18.6 |
| 11 | -11.0 | -8.2 | -0.5 | 0.9 | 3.3 | 23.2 |
| 13 | -2.3 | -5.9 | -3.8 | -11.4 | 1.0 | 18.8 |
| 15 | -6.1 | -6.4 | -5.0 | -6.2 | 14.3 | 27.6 |
| 17 | -0.9 | -2.7 | 6.1 | -6.5 | 22.2 | 25.1 |
| 19 | -2.1 | -8.4 | 1.0 | -4.6 | 21.9 | 22.3 |
| 21 | -1.6 | -15.4 | 4.5 | -5.3 | 18.9 | 28.9 |
| 23 | -6.8 | -9.1 | -3.4 | -4.6 | 21.4 | 39.4 |
| 25 | -7.0 | -10.9 | 6.1 | -8.1 | 19.4 | 38.9 |
| 27 | 1.0 | -15.8 | 12.4 | -3.3 | 21.5 | 43.0 |
| 29 | -7.6 | -18.9 | 4.4 | -3.2 | 26.2 | 22.6 |
| 31 | -4.9 | -16.3 | 10.7 | -8.6 | 25.9 | 21.7 |
| 33 | -9.5 | -14.5 | 5.1 | -16.7 | 35.9 | 30.8 |
| 35 | -5.6 | -13.7 | -1.1 | -8.9 | 20.3 | 43.1 |
| 37 | -15.9 | -19.2 | -4.5 | -17.2 | 28.5 | 34.1 |
| 39 | -7.3 | -16.4 | -6.3 | -7.9 | 27.7 | 31.9 |

The mean of the last three values, over the heat of melting of 84 meV per atom, is the run's rise, which is about the share of the box that melted between those times. It misses what melted sooner, so it can be small in a hot run whose slab has gone. Its error is from the scatter between successive values, taken 1.6 times since they are correlated. The table also gives the share of each element's atoms in the slab that ended within 1.5 Å of where they began, and the share of the melt's atoms within 0.7 Å of the crystal's lattice, carried on beyond its faces, at the start and at the end. A run melts if its rise is over 6% and over twice its error. If instead no element kept 30% of its places, its slab counts as gone, by melting while it settled, provided that a colder run melted. Otherwise it has only left its places, as sliding would do too. It grows if half the melt ends on the lattice, or if the enthalpy fell by 6% and the share on the lattice rose by 10 points, since a cold melt also gives out heat by relaxing.

| T (K) | Rise (%) | O kept (%) | F kept (%) | Mn kept (%) | Sn kept (%) | Melt on the lattice (%) | Verdict |
| --- | --- | --- | --- | --- | --- | --- | --- |
| 1030 | -11 ± 6 | 72 | 62 | 88 | 92 | 2 to 3 | steady |
| 1160 | -19 ± 6 | 56 | 44 | 77 | 78 | 4 to 5 | steady |
| 1290 | -5 ± 7 | 75 | 37 | 75 | 78 | 4 to 4 | steady |
| 1420 | -13 ± 7 | 53 | 30 | 70 | 75 | 3 to 5 | steady |
| 1550 | 30 ± 7 | 0 | 3 | 12 | 9 | 4 to 6 | melts |
| 1670 | 43 ± 8 | 0 | 1 | 2 | 6 | 6 to 5 | melts |

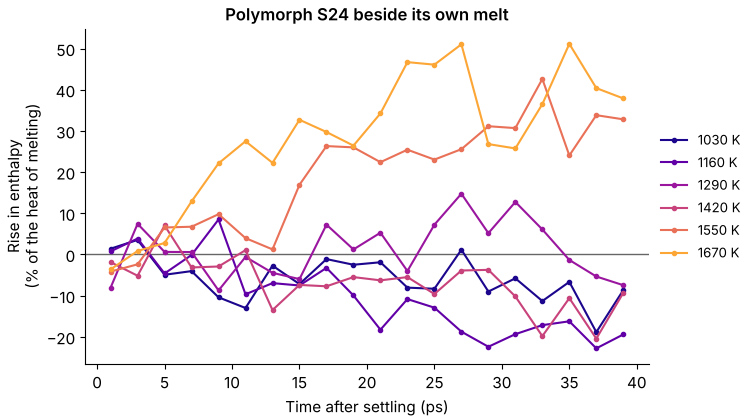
The enthalpy of a box of polymorph S24 and its melt against time, at 6 temperatures, from each run's start and as a share of the heat of melting. A rising line is melting, and a falling one is growth or a relaxing melt. A level line is a slab that neither melts nor grows, or one that has already gone.

Beside its own melt it melted from 1550 K, and at 1420 K did not clearly melt in 40 ps. It was never seen to grow, so the melting point may be well below 1550 K, and below runs in which the slab stood. A complex crystal grows far more slowly than it melts, and a slab this thin can melt a little below the bulk. This is melting to a liquid of the same composition, and a real sample may first split into other compounds, which takes longer than any of these runs.

### Runs at fixed temperatures

Independent runs began from the crystal at rest. Each settled for 10 ps and was measured for 20 ps at zero pressure, and then ran for 20 ps in its mean cell with a weak thermostat, so that the vibrations are undisturbed. The temperatures were chosen from the runs above. The enthalpy is measured from the crystal at rest, and errors are from five blocks.

| T set (K) | T found (K) | Enthalpy (meV/atom) | V (Å³/atom) | a (Å) | b (Å) | c (Å) | α (°) | β (°) | γ (°) |
| --- | --- | --- | --- | --- | --- | --- | --- | --- | --- |
| 300 | 297 | 77.3 ± 0.6 | 16.208 ± 0.014 | 6.652 ± 0.010 | 8.076 ± 0.003 | 10.864 ± 0.014 | 89.99 ± 0.24 | 90.46 ± 0.26 | 90.01 ± 0.09 |
| 575 | 571 | 148.4 ± 1.2 | 16.260 ± 0.013 | 6.649 ± 0.016 | 8.066 ± 0.009 | 10.919 ± 0.034 | 89.99 ± 0.44 | 90.22 ± 0.38 | 89.71 ± 0.29 |
| 850 | 840 | 226.9 ± 0.7 | 16.438 ± 0.045 | 6.541 ± 0.028 | 8.016 ± 0.010 | 11.306 ± 0.052 | 90.19 ± 0.29 | 92.94 ± 0.47 | 90.34 ± 0.31 |
| 1150 | 1172 | 316.6 ± 2.8 | 16.594 ± 0.057 | 6.667 ± 0.019 | 8.006 ± 0.014 | 11.200 ± 0.074 | 89.92 ± 0.23 | 89.48 ± 0.70 | 89.71 ± 0.38 |
| 1425 | 1427 | 396.0 ± 5.9 | 16.880 ± 0.043 | 6.558 ± 0.034 | 8.007 ± 0.015 | 11.589 ± 0.069 | 90.97 ± 0.59 | 91.00 ± 0.51 | 91.05 ± 0.39 |

A run that is still changing shows a drift. These are successive tenths of each measured stretch, as the enthalpy in meV per atom and V in Å³ per atom.

| Tenth | 300 K | 575 K | 850 K | 1150 K | 1425 K |
| --- | --- | --- | --- | --- | --- |
| 1 | 78.5, 16.196 | 145.5, 16.248 | 233.8, 16.445 | 309.6, 16.591 | 380.9, 16.819 |
| 2 | 75.8, 16.171 | 143.8, 16.203 | 223.6, 16.451 | 308.0, 16.654 | 374.4, 16.729 |
| 3 | 79.9, 16.174 | 149.7, 16.294 | 224.4, 16.354 | 324.2, 16.671 | 401.7, 17.035 |
| 4 | 77.8, 16.190 | 150.4, 16.279 | 226.3, 16.410 | 314.9, 16.721 | 412.0, 16.665 |
| 5 | 74.1, 16.285 | 153.0, 16.314 | 224.4, 16.705 | 327.5, 16.580 | 416.0, 16.631 |
| 6 | 76.1, 16.230 | 148.1, 16.270 | 231.1, 16.495 | 317.3, 16.786 | 403.6, 17.005 |
| 7 | 75.7, 16.175 | 146.5, 16.292 | 228.7, 16.393 | 316.8, 16.604 | 393.8, 17.146 |
| 8 | 79.7, 16.222 | 154.4, 16.225 | 226.5, 16.284 | 325.9, 16.579 | 382.6, 16.876 |
| 9 | 78.1, 16.251 | 146.6, 16.252 | 228.4, 16.427 | 314.7, 16.508 | 388.0, 16.967 |
| 10 | 77.2, 16.185 | 146.4, 16.225 | 221.6, 16.419 | 307.1, 16.246 | 407.1, 16.925 |

Straight lines were put through the runs at 300 and 575 K. They take the two coldest runs, and further ones for as long as the framework stands, no element diffuses and the relaxed frame stays within 3 meV per atom of the coldest's (below). A line's slope is Σ (T − T̄) y / Σ (T − T̄)², where T is the temperature found and Σ (T − T̄)² = 37538 K². With y = ln V, the volume's expansion is 0.441/37538 = 12 ± 4 × 10⁻⁶/K. The same for a, b and c gives -1 ± 11, -5 ± 4 and 19 ± 12 × 10⁻⁶/K. With y the enthalpy in meV, the heat capacity is 9745/37538 = 0.2596 meV/K per atom, or 3.01 ± 0.06 k. The errors are from the blocks' errors, or from the points' scatter about the line where that is larger. These are means over that range with classical nuclei, and a classical harmonic crystal has exactly 3 k.

### Whether it survives

The last frame of each run was relaxed at 0 K, cell and all. A crystal that only vibrated returns to its starting energy, one that gathered defects ends above it, and an end below it is a lower structure or distortion that this box can hold. The framework counts as standing if the order's mean over the atoms is over 0.2 and some element's is over 0.3.

| T (K) | O order | F order | Mn order | Sn order | Mean order | Relaxed energy (meV/atom) | Relaxed V (Å³/atom) | Atoms off their sites |
| --- | --- | --- | --- | --- | --- | --- | --- | --- |
| 300 | 0.83 | 0.90 | 0.97 | 0.97 | 0.91 | 0.0 | 16.065 | 0 |
| 575 | 0.79 | 0.86 | 0.96 | 0.96 | 0.87 | 0.0 | 16.067 | 0 |
| 850 | 0.52 | 0.59 | 0.89 | 0.92 | 0.65 | 6.7 | 15.860 | 17 O, 72 F, 8 Mn, 6 Sn |
| 1150 | 0.47 | 0.53 | 0.87 | 0.90 | 0.60 | 7.9 | 16.015 | 18 O, 73 F, 5 Mn, 4 Sn |
| 1425 | 0.45 | 0.45 | 0.81 | 0.84 | 0.54 | 11.7 | 16.021 | 17 O, 46 F, 2 Mn, 4 Sn |

The framework stood for 50 ps at 300, 575, 850, 1150 and 1425 K. Relaxed at 0 K, the last frame from 300 and 575 K returned to the starting structure. That from 1425 K ended 11.7 meV per atom above the starting structure, with 69 atoms more than 0.7 Å from any starting site of their element, and 850 and 1150 K gave a higher state too. O diffused through the standing framework at 1425 K, with D = 4.2 × 10⁻⁶ cm²/s at 1425 K. Most O atoms were at some time over 1 Å from their first site at 300, 575, 850 and 1150 K, though no D was resolved. Wide swings, groups that turn or tilt, and a few hops can each do that. F changed place at 850, 1150 and 1425 K without travelling far, whether by hops, by groups that turn or by a part that slid. Most Mn atoms were at some time over 1 Å from their first site at 1425 K, though no D was resolved. Wide swings, groups that turn or tilt, and a few hops can each do that. Most Sn atoms were at some time over 1 Å from their first site at 1425 K, though no D was resolved. Wide swings, groups that turn or tilt, and a few hops can each do that.

### Thermal motion

The atoms' paths were followed over the last 40 ps of each run.

The mean squared displacement of O, in Å²:

| Time (ps) | 300 K | 575 K | 850 K | 1150 K | 1425 K |
| --- | --- | --- | --- | --- | --- |
| 0.05 | 0.092 | 0.177 | 0.249 | 0.342 | 0.419 |
| 0.10 | 0.311 | 0.582 | 0.793 | 1.074 | 1.284 |
| 0.15 | 0.551 | 0.991 | 1.315 | 1.748 | 2.055 |
| 0.25 | 0.817 | 1.323 | 1.725 | 2.219 | 2.650 |
| 0.45 | 0.842 | 1.139 | 1.542 | 1.859 | 2.604 |
| 0.75 | 0.916 | 1.154 | 1.562 | 1.921 | 2.851 |
| 1.35 | 0.975 | 1.169 | 1.624 | 1.960 | 3.237 |
| 2.30 | 0.963 | 1.164 | 1.621 | 1.962 | 3.693 |
| 4.00 | 0.955 | 1.144 | 1.685 | 1.974 | 4.261 |
| 6.00 | 0.966 | 1.171 | 1.697 | 1.978 | 4.934 |
| 8.00 | 0.983 | 1.162 | 1.729 | 2.090 | 5.538 |
| 10.00 | 0.979 | 1.179 | 1.712 | 2.029 | 5.767 |
| 12.00 | 1.010 | 1.236 | 1.736 | 1.899 | 6.320 |
| 14.00 | 0.993 | 1.154 | 1.722 | 1.983 | 7.136 |
| 16.00 | 1.026 | 1.152 | 1.776 | 1.988 | 7.244 |

The mean squared displacement of F, in Å²:

| Time (ps) | 300 K | 575 K | 850 K | 1150 K | 1425 K |
| --- | --- | --- | --- | --- | --- |
| 0.05 | 0.053 | 0.101 | 0.149 | 0.207 | 0.260 |
| 0.10 | 0.109 | 0.207 | 0.311 | 0.432 | 0.543 |
| 0.15 | 0.134 | 0.254 | 0.401 | 0.570 | 0.736 |
| 0.25 | 0.156 | 0.288 | 0.500 | 0.736 | 1.003 |
| 0.45 | 0.159 | 0.279 | 0.523 | 0.824 | 1.219 |
| 0.75 | 0.156 | 0.247 | 0.547 | 0.919 | 1.459 |
| 1.35 | 0.150 | 0.252 | 0.635 | 1.133 | 1.807 |
| 2.30 | 0.134 | 0.252 | 0.717 | 1.410 | 2.337 |
| 4.00 | 0.137 | 0.248 | 0.884 | 1.881 | 3.039 |
| 6.00 | 0.138 | 0.249 | 1.048 | 2.395 | 3.776 |
| 8.00 | 0.146 | 0.251 | 1.206 | 2.925 | 4.305 |
| 10.00 | 0.154 | 0.244 | 1.338 | 3.253 | 4.742 |
| 12.00 | 0.163 | 0.257 | 1.494 | 3.613 | 5.124 |
| 14.00 | 0.156 | 0.249 | 1.669 | 3.919 | 5.555 |
| 16.00 | 0.158 | 0.247 | 1.801 | 4.175 | 5.714 |

The mean squared displacement of Mn, in Å²:

| Time (ps) | 300 K | 575 K | 850 K | 1150 K | 1425 K |
| --- | --- | --- | --- | --- | --- |
| 0.05 | 0.024 | 0.047 | 0.071 | 0.101 | 0.126 |
| 0.10 | 0.044 | 0.088 | 0.148 | 0.220 | 0.293 |
| 0.15 | 0.048 | 0.096 | 0.174 | 0.272 | 0.389 |
| 0.25 | 0.080 | 0.148 | 0.250 | 0.378 | 0.547 |
| 0.45 | 0.093 | 0.163 | 0.284 | 0.442 | 0.692 |
| 0.75 | 0.088 | 0.127 | 0.250 | 0.409 | 0.705 |
| 1.35 | 0.080 | 0.123 | 0.269 | 0.426 | 0.730 |
| 2.30 | 0.064 | 0.129 | 0.259 | 0.437 | 0.808 |
| 4.00 | 0.068 | 0.122 | 0.291 | 0.468 | 0.849 |
| 6.00 | 0.073 | 0.129 | 0.296 | 0.499 | 0.904 |
| 8.00 | 0.077 | 0.129 | 0.317 | 0.521 | 0.889 |
| 10.00 | 0.085 | 0.122 | 0.332 | 0.526 | 0.914 |
| 12.00 | 0.092 | 0.126 | 0.320 | 0.539 | 0.892 |
| 14.00 | 0.079 | 0.129 | 0.333 | 0.620 | 0.874 |
| 16.00 | 0.083 | 0.131 | 0.321 | 0.568 | 0.865 |

The mean squared displacement of Sn, in Å²:

| Time (ps) | 300 K | 575 K | 850 K | 1150 K | 1425 K |
| --- | --- | --- | --- | --- | --- |
| 0.05 | 0.011 | 0.020 | 0.031 | 0.043 | 0.055 |
| 0.10 | 0.027 | 0.050 | 0.078 | 0.111 | 0.143 |
| 0.15 | 0.044 | 0.083 | 0.132 | 0.187 | 0.245 |
| 0.25 | 0.068 | 0.126 | 0.208 | 0.303 | 0.418 |
| 0.45 | 0.083 | 0.139 | 0.245 | 0.368 | 0.552 |
| 0.75 | 0.077 | 0.106 | 0.215 | 0.337 | 0.564 |
| 1.35 | 0.072 | 0.104 | 0.233 | 0.354 | 0.576 |
| 2.30 | 0.055 | 0.109 | 0.226 | 0.369 | 0.654 |
| 4.00 | 0.058 | 0.102 | 0.249 | 0.398 | 0.674 |
| 6.00 | 0.063 | 0.103 | 0.264 | 0.431 | 0.720 |
| 8.00 | 0.068 | 0.109 | 0.275 | 0.481 | 0.745 |
| 10.00 | 0.073 | 0.105 | 0.280 | 0.452 | 0.781 |
| 12.00 | 0.083 | 0.106 | 0.289 | 0.488 | 0.770 |
| 14.00 | 0.072 | 0.111 | 0.300 | 0.512 | 0.744 |
| 16.00 | 0.074 | 0.108 | 0.302 | 0.510 | 0.731 |

U is the variance of an atom's position along one direction, for the atoms that kept to one site, with their mean position over each picosecond within 1 Å of it, and B = 8π²U is the thermal factor that diffraction would measure. Their errors are from the scatter among copies of one site, and from how far the run was off its temperature, and are doubled, since the copies don't move independently. The counts and the furthest move compare an atom's mean position in the last picosecond with that in the first, so they leave out vibration and fast turning. D is a sixth of the slope of the mean squared displacement, between a tenth and four tenths of the run. It is resolved if it's over three times its error, from resampling the atoms, and ten atoms went beyond 2 Å, or if it's over twice its error and five went beyond 6 Å. The element then diffuses if two went beyond 6 Å, and otherwise D is an upper limit. Short of that, it changes place if any atom went beyond 2 Å, and strays if over a quarter of its atoms didn't keep to one site. Otherwise it vibrates, off its site if half its atoms ended over 0.5 Å from any.

| T (K) | Element | Atoms | Kept one site | Median from a site (Å) | U (Å²) | B (Å²) | Over 2 Å | Over 6 Å | Furthest (Å) | D (cm²/s) | Verdict |
| --- | --- | --- | --- | --- | --- | --- | --- | --- | --- | --- | --- |
| 300 | O | 32 | 0 | 0.45 | none | none | 0 | 0 | 1.0 | not resolved | strays |
| 300 | F | 192 | 192 | 0.12 | 0.0242 ± 0.0005 | 1.91 ± 0.04 | 0 | 0 | 0.2 | not resolved | vibrates |
| 300 | Mn | 32 | 32 | 0.09 | 0.0128 ± 0.0003 | 1.01 ± 0.02 | 0 | 0 | 0.2 | not resolved | vibrates |
| 300 | Sn | 32 | 32 | 0.08 | 0.0112 ± 0.0003 | 0.89 ± 0.02 | 0 | 0 | 0.2 | not resolved | vibrates |
| 575 | O | 32 | 0 | 0.58 | none | none | 0 | 0 | 0.7 | not resolved | strays |
| 575 | F | 192 | 190 | 0.08 | 0.0417 ± 0.0006 | 3.29 ± 0.05 | 0 | 0 | 0.2 | not resolved | vibrates |
| 575 | Mn | 32 | 32 | 0.05 | 0.0214 ± 0.0004 | 1.69 ± 0.03 | 0 | 0 | 0.2 | not resolved | vibrates |
| 575 | Sn | 32 | 32 | 0.06 | 0.0179 ± 0.0004 | 1.42 ± 0.03 | 0 | 0 | 0.2 | not resolved | vibrates |
| 850 | O | 32 | 0 | 0.85 | none | none | 0 | 0 | 1.4 | not resolved | strays |
| 850 | F | 192 | 69 | 0.40 | 0.0814 ± 0.0023 | 6.43 ± 0.18 | 47 | 0 | 4.1 | at most 1.27e-6 ± 1.65e-7 | changes place |
| 850 | Mn | 32 | 29 | 0.25 | 0.0515 ± 0.0021 | 4.07 ± 0.17 | 0 | 0 | 0.6 | not resolved | vibrates |
| 850 | Sn | 32 | 28 | 0.25 | 0.0459 ± 0.0021 | 3.63 ± 0.16 | 0 | 0 | 0.6 | not resolved | vibrates |
| 1150 | O | 32 | 0 | 0.91 | none | none | 0 | 0 | 1.8 | not resolved | strays |
| 1150 | F | 192 | 42 | 0.46 | 0.1160 ± 0.0049 | 9.16 ± 0.39 | 85 | 0 | 4.3 | at most 3.16e-6 ± 2.31e-7 | changes place |
| 1150 | Mn | 32 | 21 | 0.29 | 0.0803 ± 0.0041 | 6.34 ± 0.33 | 0 | 0 | 0.6 | not resolved | strays |
| 1150 | Sn | 32 | 20 | 0.33 | 0.0648 ± 0.0038 | 5.12 ± 0.30 | 0 | 0 | 0.8 | not resolved | strays |
| 1425 | O | 32 | 0 | 0.82 | none | none | 10 | 4 | 7.7 | 4.21e-6 ± 1.28e-6 | diffuses |
| 1425 | F | 192 | 17 | 0.49 | 0.1578 ± 0.0028 | 12.46 ± 0.22 | 121 | 0 | 4.4 | at most 3.69e-6 ± 2.55e-7 | changes place |
| 1425 | Mn | 32 | 12 | 0.34 | 0.1224 ± 0.0083 | 9.66 ± 0.65 | 0 | 0 | 1.1 | not resolved | strays |
| 1425 | Sn | 32 | 13 | 0.37 | 0.0980 ± 0.0048 | 7.74 ± 0.38 | 0 | 0 | 0.8 | not resolved | strays |

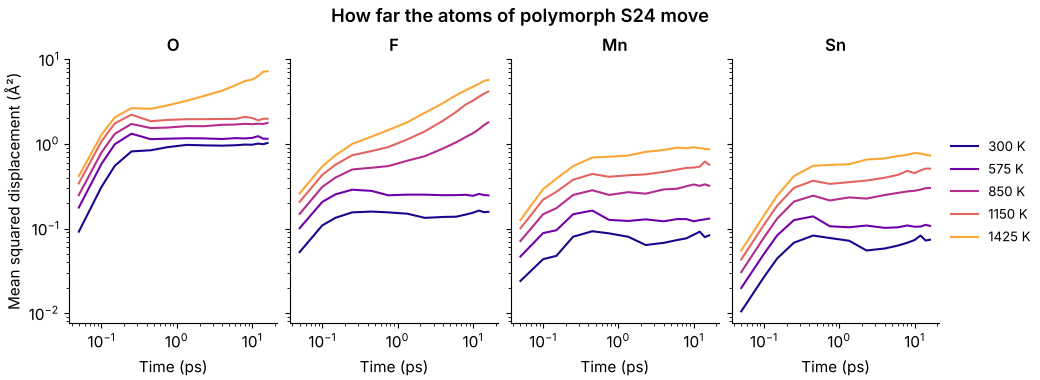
Each element's mean squared displacement against time in polymorph S24, with no defects put in. A level line is bounded motion, such as vibration or a group's turning, and one that keeps rising is hopping, diffusion or the sliding of layers or chains.

### Radial distributions

g(r) is the density of one element's atoms at a distance r from another's, over their mean density. It was gathered in the mean cell in steps of 0.05 Å, and is printed in steps of 0.1 Å from the first that isn't empty.

At 300 K:

| r (Å) | O–O | O–F | O–Mn | O–Sn | F–F | F–Mn | F–Sn | Mn–Mn | Mn–Sn | Sn–Sn |
| --- | --- | --- | --- | --- | --- | --- | --- | --- | --- | --- |
| 1.15 | 30.25 | 0 | 0 | 0 | 0 | 0 | 0 | 0 | 0 | 0 |
| 1.25 | 49.48 | 0 | 0 | 0 | 0 | 0 | 0 | 0 | 0 | 0 |
| 1.35 | 0 | 0 | 0 | 0 | 0 | 0 | 0 | 0 | 0 | 0 |
| 1.45 | 0 | 0 | 0 | 0 | 0 | 0 | 0 | 0 | 0 | 0 |
| 1.55 | 0 | 0 | 0 | 0 | 0 | 0 | 0 | 0 | 0 | 0 |
| 1.65 | 0 | 0 | 0 | 0 | 0 | 0 | 0 | 0 | 0 | 0 |
| 1.75 | 0 | 0 | 0 | 0 | 0 | 0 | 0 | 0 | 0 | 0 |
| 1.85 | 0 | 0 | 0 | 0 | 0 | 0 | 1.72 | 0 | 0 | 0 |
| 1.95 | 0 | 0 | 0 | 0 | 0 | 1.12 | 23.66 | 0 | 0 | 0 |
| 2.05 | 0 | 0 | 0 | 0 | 0 | 9.64 | 4.78 | 0 | 0 | 0 |
| 2.15 | 0 | 0 | 0 | 0 | 0 | 10.66 | 0.03 | 0 | 0 | 0 |
| 2.25 | 0 | 0 | 0 | 0 | 0 | 3.44 | 0 | 0 | 0 | 0 |
| 2.35 | 0 | 0.02 | 0 | 0 | 0.04 | 0.68 | 0 | 0 | 0 | 0 |
| 2.45 | 0 | 0.13 | 0 | 0 | 0.42 | 0.11 | 0 | 0 | 0 | 0 |
| 2.55 | 0.02 | 0.51 | 0 | 0 | 0.94 | 0.02 | 0 | 0 | 0 | 0 |
| 2.65 | 0.10 | 0.98 | 0 | 0 | 1.96 | 0 | 0 | 0 | 0 | 0 |
| 2.75 | 0.13 | 1.55 | 0 | 0 | 3.48 | 0 | 0 | 0 | 0 | 0 |
| 2.85 | 0.23 | 1.99 | 0.01 | 0 | 3.71 | 0 | 0 | 0 | 0 | 0 |
| 2.95 | 0.23 | 2.16 | 0.04 | 0.01 | 2.90 | 0 | 0 | 0 | 0 | 0 |
| 3.05 | 0.40 | 2.20 | 0.06 | 0 | 2.13 | 0 | 0 | 0 | 0.05 | 0 |
| 3.15 | 0.65 | 2.13 | 0.28 | 0.04 | 1.46 | 0 | 0 | 0 | 1.46 | 0 |
| 3.25 | 0.86 | 1.82 | 0.62 | 0.16 | 0.97 | 0 | 0 | 0 | 5.53 | 0 |
| 3.35 | 0.95 | 1.72 | 1.12 | 0.52 | 0.59 | 0.01 | 0 | 0 | 3.37 | 0 |
| 3.45 | 1.20 | 1.60 | 1.63 | 1.35 | 0.33 | 0.02 | 0.02 | 0 | 0.39 | 0 |
| 3.55 | 1.49 | 1.47 | 2.11 | 2.27 | 0.24 | 0.10 | 0.08 | 0 | 0.02 | 0 |
| 3.65 | 1.76 | 1.46 | 2.35 | 2.35 | 0.23 | 0.31 | 0.20 | 0 | 0.06 | 0 |
| 3.75 | 1.92 | 1.32 | 2.22 | 2.71 | 0.29 | 0.59 | 0.45 | 0 | 0.47 | 0 |
| 3.85 | 2.10 | 1.21 | 2.46 | 2.76 | 0.86 | 0.76 | 0.66 | 0 | 2.60 | 0 |
| 3.95 | 2.19 | 1.01 | 2.30 | 2.61 | 1.02 | 0.91 | 0.67 | 0 | 8.76 | 0 |
| 4.05 | 2.17 | 0.88 | 2.31 | 2.33 | 0.56 | 0.86 | 0.67 | 0 | 12.85 | 0 |
| 4.15 | 2.16 | 0.74 | 2.44 | 2.54 | 0.75 | 0.99 | 0.71 | 0 | 3.78 | 0 |
| 4.25 | 1.91 | 0.61 | 2.40 | 2.54 | 0.79 | 1.56 | 1.08 | 0 | 0.31 | 0 |
| 4.35 | 1.69 | 0.54 | 2.57 | 2.41 | 0.57 | 2.30 | 1.68 | 0 | 0.01 | 0 |
| 4.45 | 1.47 | 0.51 | 2.55 | 2.38 | 0.51 | 2.96 | 2.32 | 0 | 0 | 0 |
| 4.55 | 1.37 | 0.55 | 2.29 | 2.41 | 0.54 | 2.78 | 2.59 | 0 | 0 | 0 |
| 4.65 | 1.16 | 0.61 | 2.11 | 2.06 | 0.61 | 2.11 | 2.40 | 0 | 0 | 0 |
| 4.75 | 0.76 | 0.80 | 1.71 | 1.90 | 0.78 | 1.55 | 2.01 | 0 | 0 | 0.01 |
| 4.85 | 0.56 | 0.99 | 1.37 | 1.42 | 0.98 | 1.11 | 1.53 | 0.03 | 0 | 0.05 |
| 4.95 | 0.43 | 1.15 | 1.06 | 1.11 | 1.20 | 0.64 | 1.04 | 0.19 | 0 | 0.61 |
| 5.05 | 0.28 | 1.25 | 0.72 | 0.86 | 1.41 | 0.35 | 0.64 | 0.75 | 0 | 1.85 |
| 5.15 | 0.19 | 1.35 | 0.65 | 0.66 | 1.55 | 0.24 | 0.44 | 2.41 | 0 | 2.99 |
| 5.25 | 0.14 | 1.38 | 0.56 | 0.56 | 1.49 | 0.17 | 0.30 | 2.72 | 0 | 2.38 |
| 5.35 | 0.12 | 1.38 | 0.47 | 0.34 | 1.35 | 0.12 | 0.23 | 2.09 | 0 | 0.87 |
| 5.45 | 0.11 | 1.34 | 0.27 | 0.20 | 1.19 | 0.10 | 0.21 | 1.96 | 0 | 0.98 |
| 5.55 | 0.13 | 1.34 | 0.17 | 0.08 | 1.13 | 0.16 | 0.27 | 3.47 | 0 | 2.39 |
| 5.65 | 0.22 | 1.33 | 0.06 | 0.04 | 1.11 | 0.29 | 0.35 | 4.36 | 0 | 4.07 |
| 5.75 | 0.22 | 1.26 | 0.03 | 0.01 | 1.04 | 0.54 | 0.45 | 3.28 | 0 | 4.12 |
| 5.85 | 0.24 | 1.16 | 0.01 | 0.01 | 0.94 | 0.80 | 0.58 | 1.65 | 0 | 2.37 |
| 5.95 | 0.34 | 1.15 | 0.01 | 0.02 | 0.84 | 1.31 | 0.81 | 0.82 | 0 | 1.37 |

At 575 K:

| r (Å) | O–O | O–F | O–Mn | O–Sn | F–F | F–Mn | F–Sn | Mn–Mn | Mn–Sn | Sn–Sn |
| --- | --- | --- | --- | --- | --- | --- | --- | --- | --- | --- |
| 1.15 | 33.53 | 0 | 0 | 0 | 0 | 0 | 0 | 0 | 0 | 0 |
| 1.25 | 46.17 | 0 | 0 | 0 | 0 | 0 | 0 | 0 | 0 | 0 |
| 1.35 | 0 | 0 | 0 | 0 | 0 | 0 | 0 | 0 | 0 | 0 |
| 1.45 | 0 | 0 | 0 | 0 | 0 | 0 | 0 | 0 | 0 | 0 |
| 1.55 | 0 | 0 | 0 | 0 | 0 | 0 | 0 | 0 | 0 | 0 |
| 1.65 | 0 | 0 | 0 | 0 | 0 | 0 | 0 | 0 | 0 | 0 |
| 1.75 | 0 | 0 | 0 | 0 | 0 | 0 | 0.01 | 0 | 0 | 0 |
| 1.85 | 0 | 0 | 0 | 0 | 0 | 0.10 | 3.62 | 0 | 0 | 0 |
| 1.95 | 0 | 0 | 0 | 0 | 0 | 2.37 | 18.87 | 0 | 0 | 0 |
| 2.05 | 0 | 0 | 0 | 0 | 0 | 8.22 | 7.20 | 0 | 0 | 0 |
| 2.15 | 0 | 0 | 0 | 0 | 0 | 8.40 | 0.45 | 0 | 0 | 0 |
| 2.25 | 0 | 0.02 | 0 | 0 | 0.01 | 4.11 | 0 | 0 | 0 | 0 |
| 2.35 | 0.03 | 0.15 | 0 | 0 | 0.14 | 1.54 | 0 | 0 | 0 | 0 |
| 2.45 | 0.02 | 0.44 | 0 | 0 | 0.58 | 0.44 | 0 | 0 | 0 | 0 |
| 2.55 | 0.11 | 0.81 | 0.03 | 0 | 1.32 | 0.15 | 0 | 0 | 0 | 0 |
| 2.65 | 0.16 | 1.12 | 0 | 0 | 2.21 | 0.06 | 0 | 0 | 0 | 0 |
| 2.75 | 0.21 | 1.47 | 0.03 | 0 | 3.10 | 0.03 | 0 | 0 | 0 | 0 |
| 2.85 | 0.27 | 1.64 | 0.02 | 0 | 3.14 | 0.01 | 0 | 0 | 0 | 0 |
| 2.95 | 0.44 | 1.81 | 0.08 | 0.02 | 2.64 | 0.01 | 0 | 0 | 0 | 0 |
| 3.05 | 0.70 | 1.99 | 0.34 | 0.07 | 1.95 | 0 | 0 | 0 | 0.23 | 0 |
| 3.15 | 0.91 | 1.81 | 0.51 | 0.24 | 1.45 | 0 | 0 | 0 | 1.65 | 0 |
| 3.25 | 0.96 | 1.83 | 0.68 | 0.37 | 1.02 | 0.02 | 0 | 0 | 3.84 | 0 |
| 3.35 | 1.37 | 1.65 | 1.05 | 0.82 | 0.76 | 0.04 | 0.02 | 0 | 3.44 | 0 |
| 3.45 | 1.42 | 1.57 | 1.35 | 1.24 | 0.51 | 0.08 | 0.06 | 0 | 1.31 | 0 |
| 3.55 | 1.38 | 1.56 | 1.66 | 1.81 | 0.38 | 0.19 | 0.13 | 0 | 0.29 | 0 |
| 3.65 | 1.85 | 1.38 | 2.04 | 2.10 | 0.32 | 0.31 | 0.30 | 0 | 0.23 | 0 |
| 3.75 | 1.84 | 1.40 | 2.39 | 2.31 | 0.39 | 0.53 | 0.39 | 0 | 0.93 | 0 |
| 3.85 | 1.98 | 1.23 | 2.43 | 2.49 | 0.79 | 0.79 | 0.52 | 0 | 3.34 | 0 |
| 3.95 | 1.82 | 1.13 | 2.33 | 2.45 | 0.91 | 0.92 | 0.67 | 0 | 8.86 | 0 |
| 4.05 | 1.76 | 0.93 | 2.40 | 2.72 | 0.66 | 1.11 | 0.77 | 0 | 9.45 | 0 |
| 4.15 | 1.73 | 0.81 | 2.53 | 2.84 | 0.67 | 1.32 | 1.05 | 0 | 4.69 | 0 |
| 4.25 | 1.77 | 0.71 | 2.74 | 2.49 | 0.70 | 1.68 | 1.30 | 0 | 1.21 | 0 |
| 4.35 | 1.62 | 0.65 | 2.44 | 2.58 | 0.63 | 2.04 | 1.63 | 0 | 0.19 | 0 |
| 4.45 | 1.49 | 0.57 | 2.47 | 2.39 | 0.61 | 2.36 | 1.99 | 0 | 0.01 | 0 |
| 4.55 | 1.01 | 0.64 | 2.18 | 2.25 | 0.61 | 2.31 | 2.14 | 0 | 0.01 | 0 |
| 4.65 | 0.90 | 0.70 | 1.90 | 1.98 | 0.72 | 2.05 | 2.17 | 0.01 | 0 | 0 |
| 4.75 | 0.89 | 0.79 | 1.68 | 1.64 | 0.83 | 1.59 | 1.80 | 0.03 | 0 | 0.04 |
| 4.85 | 0.63 | 0.96 | 1.36 | 1.58 | 0.99 | 1.25 | 1.58 | 0.19 | 0 | 0.28 |
| 4.95 | 0.52 | 1.07 | 1.06 | 1.16 | 1.15 | 0.79 | 1.15 | 0.40 | 0 | 0.81 |
| 5.05 | 0.44 | 1.13 | 0.93 | 0.81 | 1.29 | 0.45 | 0.81 | 0.99 | 0 | 1.70 |
| 5.15 | 0.37 | 1.25 | 0.66 | 0.71 | 1.33 | 0.28 | 0.55 | 1.96 | 0 | 2.34 |
| 5.25 | 0.34 | 1.30 | 0.55 | 0.53 | 1.33 | 0.20 | 0.38 | 2.20 | 0 | 2.25 |
| 5.35 | 0.23 | 1.32 | 0.43 | 0.43 | 1.29 | 0.16 | 0.31 | 2.58 | 0 | 1.47 |
| 5.45 | 0.28 | 1.35 | 0.27 | 0.21 | 1.25 | 0.17 | 0.29 | 2.75 | 0 | 1.63 |
| 5.55 | 0.25 | 1.34 | 0.21 | 0.18 | 1.17 | 0.23 | 0.31 | 3.22 | 0 | 2.69 |
| 5.65 | 0.26 | 1.30 | 0.12 | 0.08 | 1.12 | 0.33 | 0.38 | 3.31 | 0 | 3.15 |
| 5.75 | 0.24 | 1.24 | 0.07 | 0.06 | 1.06 | 0.57 | 0.50 | 2.80 | 0 | 3.16 |
| 5.85 | 0.30 | 1.25 | 0.05 | 0.04 | 1.00 | 0.93 | 0.70 | 2.04 | 0 | 2.63 |
| 5.95 | 0.46 | 1.18 | 0.06 | 0.07 | 0.94 | 1.20 | 0.94 | 1.17 | 0 | 1.83 |

At 850 K:

| r (Å) | O–O | O–F | O–Mn | O–Sn | F–F | F–Mn | F–Sn | Mn–Mn | Mn–Sn | Sn–Sn |
| --- | --- | --- | --- | --- | --- | --- | --- | --- | --- | --- |
| 1.15 | 34.30 | 0 | 0 | 0 | 0 | 0 | 0 | 0 | 0 | 0 |
| 1.25 | 42.77 | 0 | 0 | 0 | 0 | 0 | 0 | 0 | 0 | 0 |
| 1.35 | 3.19 | 0 | 0 | 0 | 0 | 0 | 0 | 0 | 0 | 0 |
| 1.45 | 0 | 0 | 0 | 0 | 0 | 0 | 0 | 0 | 0 | 0 |
| 1.55 | 0 | 0 | 0 | 0 | 0 | 0 | 0 | 0 | 0 | 0 |
| 1.65 | 0 | 0 | 0 | 0 | 0 | 0 | 0 | 0 | 0 | 0 |
| 1.75 | 0 | 0 | 0 | 0 | 0 | 0 | 0.13 | 0 | 0 | 0 |
| 1.85 | 0 | 0 | 0 | 0 | 0 | 0.44 | 4.82 | 0 | 0 | 0 |
| 1.95 | 0 | 0 | 0 | 0 | 0 | 3.19 | 15.98 | 0 | 0 | 0 |
| 2.05 | 0 | 0 | 0 | 0 | 0 | 7.19 | 7.92 | 0 | 0 | 0 |
| 2.15 | 0 | 0.02 | 0 | 0 | 0 | 6.76 | 1.36 | 0 | 0 | 0 |
| 2.25 | 0 | 0.06 | 0.01 | 0 | 0.05 | 3.99 | 0.09 | 0 | 0 | 0 |
| 2.35 | 0 | 0.23 | 0.01 | 0 | 0.30 | 1.78 | 0.01 | 0 | 0 | 0 |
| 2.45 | 0.15 | 0.53 | 0.01 | 0 | 0.87 | 0.84 | 0 | 0 | 0 | 0 |
| 2.55 | 0.18 | 0.92 | 0.01 | 0 | 1.57 | 0.39 | 0 | 0 | 0 | 0 |
| 2.65 | 0.19 | 1.18 | 0.09 | 0 | 2.38 | 0.23 | 0 | 0 | 0 | 0 |
| 2.75 | 0.39 | 1.39 | 0.07 | 0 | 2.74 | 0.08 | 0 | 0 | 0 | 0 |
| 2.85 | 0.78 | 1.51 | 0.07 | 0.01 | 2.66 | 0.08 | 0 | 0 | 0 | 0 |
| 2.95 | 0.78 | 1.50 | 0.31 | 0.02 | 2.29 | 0.07 | 0 | 0 | 0.03 | 0 |
| 3.05 | 1.15 | 1.66 | 0.34 | 0.13 | 1.75 | 0.04 | 0 | 0 | 0.25 | 0 |
| 3.15 | 1.11 | 1.60 | 0.41 | 0.15 | 1.29 | 0.05 | 0 | 0 | 0.99 | 0 |
| 3.25 | 1.07 | 1.58 | 0.66 | 0.43 | 0.98 | 0.06 | 0.01 | 0 | 2.61 | 0 |
| 3.35 | 1.18 | 1.55 | 0.84 | 0.67 | 0.75 | 0.09 | 0.03 | 0 | 2.71 | 0 |
| 3.45 | 1.24 | 1.59 | 1.09 | 0.89 | 0.61 | 0.14 | 0.06 | 0 | 1.81 | 0 |
| 3.55 | 1.29 | 1.52 | 1.45 | 1.44 | 0.53 | 0.25 | 0.13 | 0 | 1.14 | 0 |
| 3.65 | 1.56 | 1.45 | 1.70 | 1.72 | 0.48 | 0.36 | 0.18 | 0 | 0.80 | 0 |
| 3.75 | 1.65 | 1.30 | 2.21 | 2.20 | 0.60 | 0.47 | 0.35 | 0 | 1.89 | 0 |
| 3.85 | 1.50 | 1.23 | 2.41 | 2.44 | 0.86 | 0.71 | 0.43 | 0 | 4.19 | 0 |
| 3.95 | 1.73 | 1.12 | 2.43 | 2.32 | 0.95 | 0.97 | 0.66 | 0 | 7.77 | 0 |
| 4.05 | 1.60 | 1.01 | 2.65 | 2.78 | 0.80 | 1.27 | 0.89 | 0 | 7.88 | 0 |
| 4.15 | 1.60 | 1.03 | 2.63 | 2.83 | 0.73 | 1.46 | 1.17 | 0 | 4.82 | 0 |
| 4.25 | 1.72 | 0.90 | 2.77 | 2.61 | 0.68 | 1.75 | 1.45 | 0 | 1.74 | 0 |
| 4.35 | 1.46 | 0.86 | 2.45 | 2.56 | 0.66 | 2.01 | 1.73 | 0 | 0.66 | 0 |
| 4.45 | 1.38 | 0.78 | 2.24 | 2.57 | 0.67 | 2.06 | 1.94 | 0.01 | 0.21 | 0 |
| 4.55 | 1.11 | 0.79 | 2.22 | 2.09 | 0.71 | 1.97 | 1.92 | 0.03 | 0.04 | 0 |
| 4.65 | 0.87 | 0.76 | 1.99 | 2.04 | 0.76 | 1.82 | 1.83 | 0.03 | 0.01 | 0.02 |
| 4.75 | 1.15 | 0.82 | 1.73 | 1.75 | 0.83 | 1.58 | 1.67 | 0.09 | 0.01 | 0.11 |
| 4.85 | 0.84 | 0.88 | 1.46 | 1.53 | 0.91 | 1.19 | 1.37 | 0.20 | 0.01 | 0.28 |
| 4.95 | 0.69 | 0.92 | 1.15 | 1.23 | 1.02 | 0.91 | 1.10 | 0.54 | 0 | 0.63 |
| 5.05 | 0.58 | 1.04 | 1.02 | 1.06 | 1.09 | 0.59 | 0.87 | 1.01 | 0 | 0.90 |
| 5.15 | 0.64 | 1.09 | 0.65 | 0.74 | 1.13 | 0.37 | 0.67 | 1.60 | 0 | 1.57 |
| 5.25 | 0.43 | 1.15 | 0.61 | 0.55 | 1.23 | 0.29 | 0.56 | 2.12 | 0 | 2.05 |
| 5.35 | 0.59 | 1.21 | 0.38 | 0.49 | 1.23 | 0.25 | 0.52 | 2.81 | 0 | 2.87 |
| 5.45 | 0.42 | 1.25 | 0.33 | 0.28 | 1.23 | 0.26 | 0.49 | 3.21 | 0 | 3.16 |
| 5.55 | 0.45 | 1.26 | 0.22 | 0.24 | 1.21 | 0.32 | 0.49 | 3.11 | 0 | 3.13 |
| 5.65 | 0.48 | 1.23 | 0.16 | 0.19 | 1.16 | 0.45 | 0.54 | 3.03 | 0 | 3.14 |
| 5.75 | 0.52 | 1.22 | 0.13 | 0.13 | 1.14 | 0.67 | 0.65 | 2.43 | 0 | 2.71 |
| 5.85 | 0.56 | 1.22 | 0.12 | 0.14 | 1.08 | 0.98 | 0.80 | 1.86 | 0.01 | 1.91 |
| 5.95 | 0.61 | 1.16 | 0.15 | 0.13 | 1.03 | 1.14 | 1.03 | 1.53 | 0.02 | 1.54 |

At 1150 K:

| r (Å) | O–O | O–F | O–Mn | O–Sn | F–F | F–Mn | F–Sn | Mn–Mn | Mn–Sn | Sn–Sn |
| --- | --- | --- | --- | --- | --- | --- | --- | --- | --- | --- |
| 1.15 | 32.55 | 0 | 0 | 0 | 0 | 0 | 0 | 0 | 0 | 0 |
| 1.25 | 46.25 | 0 | 0 | 0 | 0 | 0 | 0 | 0 | 0 | 0 |
| 1.35 | 2.03 | 0 | 0 | 0 | 0 | 0 | 0 | 0 | 0 | 0 |
| 1.45 | 0 | 0 | 0 | 0 | 0 | 0 | 0 | 0 | 0 | 0 |
| 1.55 | 0 | 0 | 0 | 0 | 0 | 0 | 0 | 0 | 0 | 0 |
| 1.65 | 0 | 0 | 0 | 0 | 0 | 0 | 0 | 0 | 0 | 0 |
| 1.75 | 0 | 0 | 0 | 0 | 0 | 0.04 | 0.29 | 0 | 0 | 0 |
| 1.85 | 0 | 0 | 0.02 | 0 | 0 | 0.83 | 5.56 | 0 | 0 | 0 |
| 1.95 | 0 | 0 | 0 | 0 | 0 | 3.66 | 14.03 | 0 | 0 | 0 |
| 2.05 | 0 | 0.01 | 0 | 0 | 0 | 6.07 | 8.25 | 0 | 0 | 0 |
| 2.15 | 0.06 | 0.03 | 0.02 | 0 | 0.01 | 5.78 | 1.92 | 0 | 0 | 0 |
| 2.25 | 0.06 | 0.12 | 0.04 | 0 | 0.13 | 3.66 | 0.36 | 0 | 0 | 0 |
| 2.35 | 0.16 | 0.36 | 0.03 | 0 | 0.45 | 2.10 | 0.04 | 0 | 0 | 0 |
| 2.45 | 0.27 | 0.58 | 0.07 | 0 | 1.01 | 1.08 | 0 | 0 | 0 | 0 |
| 2.55 | 0.55 | 0.86 | 0.07 | 0 | 1.74 | 0.59 | 0 | 0 | 0 | 0 |
| 2.65 | 0.46 | 1.12 | 0.12 | 0 | 2.26 | 0.35 | 0 | 0 | 0 | 0 |
| 2.75 | 0.88 | 1.30 | 0.19 | 0 | 2.50 | 0.22 | 0 | 0 | 0 | 0 |
| 2.85 | 0.88 | 1.39 | 0.19 | 0.03 | 2.42 | 0.12 | 0 | 0 | 0.01 | 0 |
| 2.95 | 0.75 | 1.44 | 0.32 | 0.05 | 2.14 | 0.11 | 0 | 0 | 0.03 | 0 |
| 3.05 | 0.94 | 1.48 | 0.47 | 0.13 | 1.69 | 0.10 | 0 | 0 | 0.27 | 0 |
| 3.15 | 1.20 | 1.50 | 0.54 | 0.25 | 1.25 | 0.12 | 0.01 | 0 | 0.90 | 0 |
| 3.25 | 1.04 | 1.51 | 0.79 | 0.50 | 0.99 | 0.10 | 0.02 | 0 | 1.75 | 0 |
| 3.35 | 1.40 | 1.56 | 0.86 | 0.83 | 0.83 | 0.16 | 0.05 | 0 | 2.18 | 0 |
| 3.45 | 1.46 | 1.55 | 1.12 | 0.83 | 0.68 | 0.21 | 0.07 | 0 | 1.77 | 0 |
| 3.55 | 1.39 | 1.50 | 1.36 | 1.37 | 0.62 | 0.28 | 0.16 | 0 | 1.76 | 0 |
| 3.65 | 1.53 | 1.38 | 1.82 | 1.65 | 0.57 | 0.42 | 0.24 | 0 | 1.64 | 0 |
| 3.75 | 1.47 | 1.34 | 2.05 | 2.13 | 0.69 | 0.60 | 0.32 | 0 | 2.67 | 0 |
| 3.85 | 1.54 | 1.21 | 2.06 | 2.06 | 0.92 | 0.81 | 0.54 | 0 | 5.14 | 0 |
| 3.95 | 1.65 | 1.16 | 2.23 | 2.37 | 0.96 | 1.06 | 0.74 | 0 | 6.69 | 0 |
| 4.05 | 1.65 | 1.07 | 2.26 | 2.61 | 0.80 | 1.28 | 0.96 | 0 | 6.46 | 0 |
| 4.15 | 1.38 | 1.01 | 2.36 | 2.41 | 0.73 | 1.52 | 1.22 | 0 | 4.54 | 0 |
| 4.25 | 1.36 | 0.94 | 2.50 | 2.36 | 0.67 | 1.71 | 1.47 | 0 | 2.23 | 0 |
| 4.35 | 1.36 | 0.90 | 2.50 | 2.43 | 0.64 | 1.82 | 1.65 | 0 | 1.00 | 0 |
| 4.45 | 1.04 | 0.85 | 2.36 | 2.47 | 0.69 | 1.79 | 1.68 | 0.02 | 0.42 | 0.01 |
| 4.55 | 0.96 | 0.82 | 2.27 | 2.12 | 0.70 | 1.78 | 1.70 | 0.02 | 0.15 | 0.02 |
| 4.65 | 1.10 | 0.81 | 1.97 | 1.95 | 0.75 | 1.66 | 1.73 | 0.12 | 0.03 | 0.06 |
| 4.75 | 0.84 | 0.84 | 1.67 | 1.83 | 0.84 | 1.43 | 1.49 | 0.15 | 0.03 | 0.13 |
| 4.85 | 0.85 | 0.87 | 1.49 | 1.60 | 0.90 | 1.21 | 1.25 | 0.27 | 0.02 | 0.35 |
| 4.95 | 0.69 | 0.94 | 1.23 | 1.31 | 0.96 | 0.92 | 1.13 | 0.62 | 0.01 | 0.65 |
| 5.05 | 0.69 | 1.04 | 1.01 | 1.19 | 1.03 | 0.69 | 0.93 | 1.08 | 0.01 | 0.95 |
| 5.15 | 0.59 | 1.07 | 0.82 | 0.84 | 1.11 | 0.51 | 0.82 | 1.44 | 0 | 1.72 |
| 5.25 | 0.52 | 1.12 | 0.68 | 0.71 | 1.16 | 0.38 | 0.67 | 2.11 | 0 | 2.15 |
| 5.35 | 0.48 | 1.20 | 0.51 | 0.60 | 1.20 | 0.33 | 0.65 | 2.82 | 0 | 2.53 |
| 5.45 | 0.51 | 1.21 | 0.40 | 0.45 | 1.23 | 0.36 | 0.60 | 3.13 | 0 | 2.88 |
| 5.55 | 0.47 | 1.18 | 0.32 | 0.34 | 1.20 | 0.40 | 0.58 | 2.92 | 0 | 3.08 |
| 5.65 | 0.50 | 1.23 | 0.28 | 0.23 | 1.17 | 0.53 | 0.65 | 2.86 | 0 | 3.02 |
| 5.75 | 0.53 | 1.17 | 0.24 | 0.23 | 1.16 | 0.74 | 0.67 | 2.38 | 0 | 2.68 |
| 5.85 | 0.54 | 1.20 | 0.18 | 0.17 | 1.14 | 0.92 | 0.82 | 1.96 | 0 | 1.81 |
| 5.95 | 0.55 | 1.17 | 0.19 | 0.21 | 1.08 | 1.03 | 1.00 | 1.56 | 0 | 1.85 |

At 1425 K:

| r (Å) | O–O | O–F | O–Mn | O–Sn | F–F | F–Mn | F–Sn | Mn–Mn | Mn–Sn | Sn–Sn |
| --- | --- | --- | --- | --- | --- | --- | --- | --- | --- | --- |
| 1.05 | 0.78 | 0 | 0 | 0 | 0 | 0 | 0 | 0 | 0 | 0 |
| 1.15 | 31.53 | 0 | 0 | 0 | 0 | 0 | 0 | 0 | 0 | 0 |
| 1.25 | 46.75 | 0 | 0 | 0 | 0 | 0 | 0 | 0 | 0 | 0 |
| 1.35 | 2.93 | 0 | 0 | 0 | 0 | 0 | 0 | 0 | 0 | 0 |
| 1.45 | 0 | 0 | 0 | 0 | 0 | 0 | 0 | 0 | 0 | 0 |
| 1.55 | 0 | 0 | 0 | 0 | 0 | 0 | 0 | 0 | 0 | 0 |
| 1.65 | 0 | 0 | 0 | 0 | 0 | 0 | 0 | 0 | 0 | 0 |
| 1.75 | 0 | 0 | 0 | 0 | 0 | 0.10 | 0.55 | 0 | 0 | 0 |
| 1.85 | 0 | 0 | 0 | 0 | 0 | 1.24 | 6.05 | 0 | 0 | 0 |
| 1.95 | 0 | 0 | 0 | 0 | 0 | 3.84 | 12.28 | 0 | 0 | 0 |
| 2.05 | 0 | 0.01 | 0.04 | 0 | 0 | 5.32 | 8.36 | 0 | 0 | 0 |
| 2.15 | 0.10 | 0.08 | 0.03 | 0 | 0.05 | 5.22 | 2.64 | 0 | 0 | 0 |
| 2.25 | 0.12 | 0.21 | 0.04 | 0 | 0.24 | 3.31 | 0.69 | 0 | 0 | 0 |
| 2.35 | 0.19 | 0.40 | 0.06 | 0 | 0.63 | 2.16 | 0.15 | 0 | 0 | 0 |
| 2.45 | 0.45 | 0.57 | 0.11 | 0 | 1.14 | 1.18 | 0.02 | 0 | 0 | 0 |
| 2.55 | 0.58 | 0.86 | 0.12 | 0 | 1.71 | 0.75 | 0.01 | 0 | 0 | 0 |
| 2.65 | 0.77 | 1.06 | 0.17 | 0.02 | 2.18 | 0.42 | 0.01 | 0 | 0 | 0 |
| 2.75 | 0.78 | 1.18 | 0.19 | 0.01 | 2.29 | 0.29 | 0 | 0 | 0 | 0 |
| 2.85 | 0.75 | 1.29 | 0.30 | 0.06 | 2.30 | 0.25 | 0 | 0 | 0.01 | 0 |
| 2.95 | 1.13 | 1.35 | 0.41 | 0.09 | 1.99 | 0.20 | 0.01 | 0 | 0.08 | 0 |
| 3.05 | 1.04 | 1.43 | 0.52 | 0.16 | 1.64 | 0.19 | 0.01 | 0 | 0.40 | 0 |
| 3.15 | 1.22 | 1.35 | 0.72 | 0.30 | 1.33 | 0.19 | 0.02 | 0 | 0.82 | 0 |
| 3.25 | 1.20 | 1.34 | 0.85 | 0.57 | 1.03 | 0.23 | 0.03 | 0 | 1.59 | 0 |
| 3.35 | 1.50 | 1.37 | 0.92 | 0.62 | 0.81 | 0.24 | 0.07 | 0 | 1.99 | 0 |
| 3.45 | 1.19 | 1.46 | 1.09 | 0.95 | 0.73 | 0.28 | 0.11 | 0 | 1.89 | 0 |
| 3.55 | 1.73 | 1.39 | 1.29 | 1.18 | 0.64 | 0.41 | 0.17 | 0 | 1.72 | 0 |
| 3.65 | 1.49 | 1.39 | 1.55 | 1.61 | 0.63 | 0.51 | 0.29 | 0 | 2.01 | 0 |
| 3.75 | 1.58 | 1.33 | 1.61 | 1.71 | 0.76 | 0.69 | 0.41 | 0 | 3.15 | 0 |
| 3.85 | 1.53 | 1.26 | 1.89 | 2.00 | 0.93 | 0.83 | 0.58 | 0.01 | 4.92 | 0 |
| 3.95 | 1.56 | 1.14 | 1.95 | 2.19 | 0.95 | 1.05 | 0.75 | 0.01 | 6.36 | 0.01 |
| 4.05 | 1.63 | 1.06 | 2.27 | 2.18 | 0.84 | 1.22 | 0.97 | 0.01 | 5.66 | 0.01 |
| 4.15 | 1.30 | 0.99 | 2.21 | 2.47 | 0.78 | 1.43 | 1.20 | 0.03 | 4.06 | 0.01 |
| 4.25 | 1.34 | 0.99 | 2.39 | 2.35 | 0.69 | 1.57 | 1.34 | 0.03 | 2.43 | 0.01 |
| 4.35 | 1.36 | 0.93 | 2.14 | 2.13 | 0.68 | 1.68 | 1.51 | 0.05 | 1.26 | 0.02 |
| 4.45 | 1.05 | 0.84 | 2.05 | 2.17 | 0.69 | 1.74 | 1.60 | 0.04 | 0.68 | 0.05 |
| 4.55 | 0.95 | 0.91 | 2.06 | 2.29 | 0.71 | 1.64 | 1.56 | 0.11 | 0.27 | 0.07 |
| 4.65 | 0.94 | 0.85 | 1.88 | 1.91 | 0.77 | 1.57 | 1.53 | 0.20 | 0.18 | 0.10 |
| 4.75 | 0.93 | 0.87 | 1.62 | 1.76 | 0.82 | 1.39 | 1.46 | 0.37 | 0.10 | 0.25 |
| 4.85 | 0.93 | 0.96 | 1.37 | 1.57 | 0.89 | 1.22 | 1.27 | 0.44 | 0.11 | 0.41 |
| 4.95 | 0.79 | 1.01 | 1.32 | 1.41 | 0.96 | 0.98 | 1.12 | 0.74 | 0.05 | 0.67 |
| 5.05 | 0.81 | 0.99 | 1.05 | 1.22 | 0.99 | 0.77 | 1.04 | 1.13 | 0.05 | 1.20 |
| 5.15 | 0.66 | 1.04 | 1.05 | 1.01 | 1.09 | 0.59 | 0.84 | 1.65 | 0.03 | 1.57 |
| 5.25 | 0.82 | 1.09 | 0.83 | 0.85 | 1.15 | 0.47 | 0.75 | 2.08 | 0.04 | 1.95 |
| 5.35 | 0.63 | 1.13 | 0.65 | 0.69 | 1.18 | 0.42 | 0.71 | 2.45 | 0.03 | 2.41 |
| 5.45 | 0.63 | 1.14 | 0.63 | 0.58 | 1.17 | 0.44 | 0.70 | 2.50 | 0.03 | 2.79 |
| 5.55 | 0.55 | 1.13 | 0.49 | 0.43 | 1.17 | 0.49 | 0.69 | 2.68 | 0.02 | 2.84 |
| 5.65 | 0.56 | 1.15 | 0.37 | 0.39 | 1.15 | 0.58 | 0.69 | 2.64 | 0.02 | 2.66 |
| 5.75 | 0.57 | 1.18 | 0.35 | 0.35 | 1.13 | 0.76 | 0.76 | 2.09 | 0.03 | 2.57 |
| 5.85 | 0.57 | 1.16 | 0.34 | 0.32 | 1.11 | 0.88 | 0.85 | 2.02 | 0.04 | 2.01 |
| 5.95 | 0.82 | 1.16 | 0.31 | 0.31 | 1.09 | 0.97 | 0.96 | 1.54 | 0.04 | 1.80 |

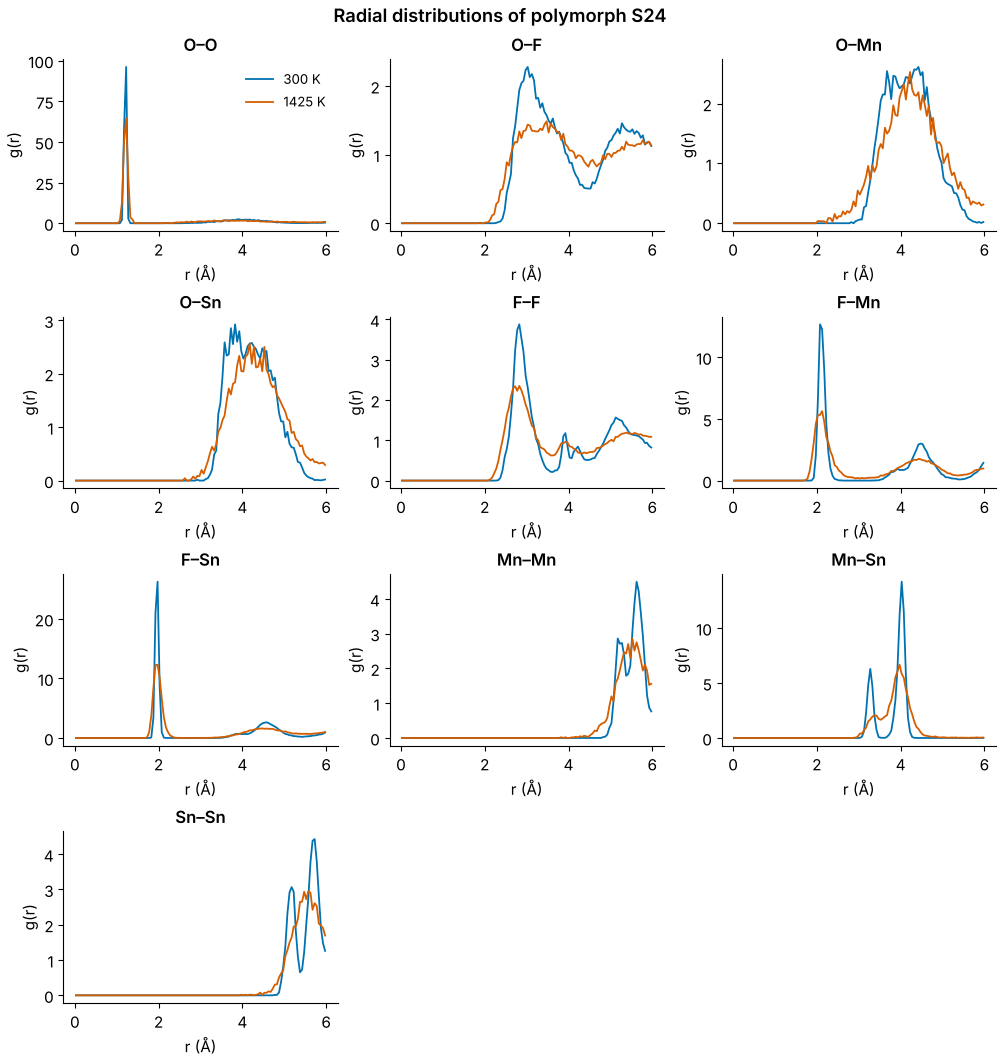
The radial distribution of each pair of elements in polymorph S24, at 300 and 1425 K.

The number of neighbours is the integral of 4πr²ρ g(r) out to the minimum after the first peak, on the finer steps. A peak under 0.8 doesn't count, and a pair is left out unless g(r), smoothed, then falls to under 1 and under 0.6 of the peak within the range gathered.

| T (K) | Pair | Peak (Å) | Height | Minimum (Å) | Of the second round the first | Of the first round the second |
| --- | --- | --- | --- | --- | --- | --- |
| 300 | O–O | 1.23 | 96.1 | 1.45 | 1.00 | 1.00 |
| 575 | O–O | 1.23 | 73.5 | 1.45 | 1.00 | 1.00 |
| 850 | O–O | 1.23 | 69.1 | 1.50 | 1.00 | 1.00 |
| 1150 | O–O | 1.23 | 68.9 | 1.50 | 1.00 | 1.00 |
| 1425 | O–O | 1.23 | 64.5 | 1.55 | 1.00 | 1.00 |
| 300 | O–F | 3.03 | 2.3 | 4.45 | 15.53 | 2.59 |
| 575 | O–F | 3.08 | 2.0 | 4.50 | 15.93 | 2.65 |
| 850 | O–F | 3.03 | 1.7 | 4.65 | 17.24 | 2.87 |
| 1150 | O–F | 3.38 | 1.6 | 4.65 | 17.02 | 2.84 |
| 575 | O–Mn | 3.83 | 2.5 | 5.85 | 6.00 | 6.00 |
| 850 | O–Mn | 4.28 | 2.8 | 5.85 | 5.99 | 5.99 |
| 300 | O–Sn | 3.83 | 2.9 | 5.85 | 6.00 | 6.00 |
| 575 | O–Sn | 4.12 | 2.8 | 5.85 | 6.00 | 6.00 |
| 300 | F–F | 2.83 | 3.9 | 3.65 | 8.47 | 8.47 |
| 575 | F–F | 2.78 | 3.3 | 3.65 | 8.51 | 8.51 |
| 850 | F–F | 2.78 | 2.8 | 3.65 | 8.22 | 8.22 |
| 1150 | F–F | 2.78 | 2.5 | 3.65 | 8.13 | 8.13 |
| 1425 | F–F | 2.83 | 2.4 | 3.65 | 7.99 | 7.99 |
| 300 | F–Mn | 2.08 | 12.7 | 2.75 | 1.00 | 6.00 |
| 575 | F–Mn | 2.12 | 9.4 | 3.10 | 1.00 | 6.00 |
| 850 | F–Mn | 2.08 | 7.8 | 3.10 | 0.99 | 5.94 |
| 1150 | F–Mn | 2.08 | 6.5 | 3.10 | 0.98 | 5.88 |
| 1425 | F–Mn | 2.12 | 5.6 | 3.05 | 0.96 | 5.75 |
| 300 | F–Sn | 1.98 | 26.3 | 2.30 | 1.00 | 6.00 |
| 575 | F–Sn | 1.98 | 20.0 | 2.40 | 1.00 | 6.00 |
| 850 | F–Sn | 1.98 | 16.5 | 2.50 | 1.00 | 6.00 |
| 1150 | F–Sn | 1.98 | 14.4 | 2.75 | 1.00 | 6.00 |
| 1425 | F–Sn | 1.98 | 12.3 | 2.85 | 1.00 | 6.00 |
| 300 | Mn–Sn | 3.28 | 6.3 | 3.60 | 1.00 | 1.00 |
| 575 | Mn–Sn | 3.33 | 4.2 | 3.65 | 1.01 | 1.01 |
| 850 | Mn–Sn | 3.28 | 3.0 | 3.65 | 0.94 | 0.94 |
| 1425 | Mn–Sn | 3.98 | 6.7 | 5.65 | 5.00 | 5.00 |
| 300 | Sn–Sn | 5.18 | 3.1 | 5.40 | 2.01 | 2.01 |

### Vibrational spectra

Each element's spectrum is the power of the Fourier transform of its velocities, in overlapping windows of 4 ps, with the frequencies corrected for the time step. For comparison the 864 harmonic modes of the same box were found at 0 K by finite displacements, up to 48.3 THz, and none is imaginary beyond 0.3i THz. The difference between the two is from expansion and anharmonic motion.

The spectrum of O in 1/THz, smoothed by a Gaussian of σ = 0.60 THz, up to 54.5 THz and without the empty rows:

| THz | Harmonic | 300 K | 575 K | 850 K | 1150 K | 1425 K |
| --- | --- | --- | --- | --- | --- | --- |
| 0.50 | 0.026 | 0.079 | 0.047 | 0.046 | 0.042 | 0.042 |
| 1.50 | 0.198 | 0.225 | 0.182 | 0.171 | 0.171 | 0.149 |
| 2.50 | 0.420 | 0.294 | 0.284 | 0.246 | 0.259 | 0.231 |
| 3.50 | 0.162 | 0.142 | 0.156 | 0.169 | 0.178 | 0.174 |
| 4.50 | 0.017 | 0.044 | 0.052 | 0.073 | 0.086 | 0.093 |
| 5.50 | 0.005 | 0.017 | 0.022 | 0.033 | 0.039 | 0.049 |
| 6.50 | 0.002 | 0.008 | 0.010 | 0.016 | 0.019 | 0.024 |
| 7.50 | 0.001 | 0.004 | 0.006 | 0.009 | 0.011 | 0.013 |
| 8.50 | 0.000 | 0.002 | 0.004 | 0.006 | 0.006 | 0.008 |
| 9.50 | 0.000 | 0.001 | 0.002 | 0.003 | 0.004 | 0.005 |
| 10.50 | 0.000 | 0.001 | 0.001 | 0.002 | 0.003 | 0.003 |
| 11.50 | 0.000 | 0.000 | 0.001 | 0.001 | 0.002 | 0.002 |
| 12.50 | 0.000 | 0.000 | 0.000 | 0.001 | 0.001 | 0.002 |
| 13.50 | 0.000 | 0.000 | 0.000 | 0.001 | 0.001 | 0.001 |
| 14.50 | 0.000 | 0.000 | 0.000 | 0.000 | 0.001 | 0.001 |
| 15.50 | 0.000 | 0.000 | 0.000 | 0.000 | 0.000 | 0.001 |
| 39.50 | 0.000 | 0.000 | 0.000 | 0.000 | 0.000 | 0.001 |
| 40.50 | 0.000 | 0.000 | 0.000 | 0.000 | 0.000 | 0.003 |
| 41.50 | 0.000 | 0.000 | 0.000 | 0.001 | 0.001 | 0.006 |
| 42.50 | 0.000 | 0.000 | 0.001 | 0.002 | 0.003 | 0.010 |
| 43.50 | 0.000 | 0.000 | 0.002 | 0.006 | 0.006 | 0.013 |
| 44.50 | 0.000 | 0.002 | 0.008 | 0.013 | 0.013 | 0.019 |
| 45.50 | 0.000 | 0.008 | 0.023 | 0.026 | 0.022 | 0.025 |
| 46.50 | 0.002 | 0.028 | 0.045 | 0.045 | 0.030 | 0.029 |
| 47.50 | 0.053 | 0.059 | 0.054 | 0.056 | 0.034 | 0.032 |
| 48.50 | 0.100 | 0.054 | 0.053 | 0.038 | 0.030 | 0.026 |
| 49.50 | 0.012 | 0.019 | 0.031 | 0.019 | 0.020 | 0.018 |
| 50.50 | 0.000 | 0.004 | 0.008 | 0.008 | 0.009 | 0.009 |
| 51.50 | 0.000 | 0.001 | 0.002 | 0.002 | 0.002 | 0.003 |
| 52.50 | 0.000 | 0.000 | 0.000 | 0.001 | 0.001 | 0.001 |

The spectrum of F in 1/THz, smoothed by a Gaussian of σ = 0.60 THz, up to 54.5 THz and without the empty rows:

| THz | Harmonic | 300 K | 575 K | 850 K | 1150 K | 1425 K |
| --- | --- | --- | --- | --- | --- | --- |
| 0.50 | 0.016 | 0.014 | 0.012 | 0.015 | 0.019 | 0.023 |
| 1.50 | 0.047 | 0.044 | 0.043 | 0.049 | 0.053 | 0.057 |
| 2.50 | 0.072 | 0.074 | 0.074 | 0.076 | 0.076 | 0.074 |
| 3.50 | 0.083 | 0.083 | 0.083 | 0.078 | 0.078 | 0.073 |
| 4.50 | 0.103 | 0.099 | 0.098 | 0.089 | 0.087 | 0.082 |
| 5.50 | 0.093 | 0.090 | 0.087 | 0.080 | 0.078 | 0.076 |
| 6.50 | 0.080 | 0.077 | 0.074 | 0.073 | 0.073 | 0.075 |
| 7.50 | 0.072 | 0.081 | 0.082 | 0.079 | 0.082 | 0.084 |
| 8.50 | 0.049 | 0.057 | 0.061 | 0.061 | 0.066 | 0.068 |
| 9.50 | 0.034 | 0.033 | 0.037 | 0.037 | 0.039 | 0.043 |
| 10.50 | 0.032 | 0.028 | 0.028 | 0.025 | 0.025 | 0.028 |
| 11.50 | 0.014 | 0.014 | 0.015 | 0.016 | 0.018 | 0.023 |
| 12.50 | 0.001 | 0.006 | 0.011 | 0.016 | 0.021 | 0.026 |
| 13.50 | 0.005 | 0.016 | 0.023 | 0.030 | 0.032 | 0.033 |
| 14.50 | 0.045 | 0.050 | 0.046 | 0.044 | 0.038 | 0.037 |
| 15.50 | 0.048 | 0.040 | 0.040 | 0.042 | 0.041 | 0.041 |
| 16.50 | 0.037 | 0.048 | 0.052 | 0.051 | 0.046 | 0.041 |
| 17.50 | 0.066 | 0.056 | 0.052 | 0.050 | 0.045 | 0.040 |
| 18.50 | 0.051 | 0.050 | 0.046 | 0.045 | 0.036 | 0.031 |
| 19.50 | 0.044 | 0.028 | 0.020 | 0.021 | 0.018 | 0.016 |
| 20.50 | 0.007 | 0.005 | 0.006 | 0.008 | 0.008 | 0.008 |
| 21.50 | 0.000 | 0.002 | 0.003 | 0.004 | 0.004 | 0.005 |
| 22.50 | 0.000 | 0.001 | 0.002 | 0.002 | 0.003 | 0.003 |
| 23.50 | 0.000 | 0.001 | 0.001 | 0.002 | 0.002 | 0.002 |
| 24.50 | 0.000 | 0.000 | 0.001 | 0.001 | 0.001 | 0.002 |
| 25.50 | 0.000 | 0.000 | 0.001 | 0.001 | 0.001 | 0.001 |
| 26.50 | 0.000 | 0.000 | 0.000 | 0.001 | 0.001 | 0.001 |
| 27.50 | 0.000 | 0.000 | 0.000 | 0.001 | 0.001 | 0.001 |
| 28.50 | 0.000 | 0.000 | 0.000 | 0.001 | 0.001 | 0.001 |
| 29.50 | 0.000 | 0.000 | 0.000 | 0.000 | 0.001 | 0.001 |
| 30.50 | 0.000 | 0.000 | 0.000 | 0.000 | 0.000 | 0.001 |

The spectrum of Mn in 1/THz, smoothed by a Gaussian of σ = 0.60 THz, up to 54.5 THz and without the empty rows:

| THz | Harmonic | 300 K | 575 K | 850 K | 1150 K | 1425 K |
| --- | --- | --- | --- | --- | --- | --- |
| 0.50 | 0.030 | 0.029 | 0.024 | 0.026 | 0.033 | 0.039 |
| 1.50 | 0.062 | 0.061 | 0.061 | 0.070 | 0.079 | 0.091 |
| 2.50 | 0.041 | 0.045 | 0.048 | 0.070 | 0.079 | 0.097 |
| 3.50 | 0.036 | 0.048 | 0.062 | 0.089 | 0.107 | 0.121 |
| 4.50 | 0.089 | 0.120 | 0.144 | 0.156 | 0.167 | 0.164 |
| 5.50 | 0.185 | 0.209 | 0.212 | 0.189 | 0.171 | 0.150 |
| 6.50 | 0.190 | 0.172 | 0.148 | 0.126 | 0.106 | 0.091 |
| 7.50 | 0.108 | 0.096 | 0.085 | 0.074 | 0.066 | 0.061 |
| 8.50 | 0.115 | 0.095 | 0.085 | 0.070 | 0.063 | 0.055 |
| 9.50 | 0.083 | 0.060 | 0.055 | 0.050 | 0.046 | 0.041 |
| 10.50 | 0.029 | 0.026 | 0.028 | 0.027 | 0.026 | 0.025 |
| 11.50 | 0.010 | 0.013 | 0.014 | 0.015 | 0.015 | 0.016 |
| 12.50 | 0.001 | 0.005 | 0.007 | 0.008 | 0.009 | 0.010 |
| 13.50 | 0.000 | 0.003 | 0.005 | 0.005 | 0.006 | 0.007 |
| 14.50 | 0.003 | 0.004 | 0.005 | 0.005 | 0.005 | 0.005 |
| 15.50 | 0.003 | 0.003 | 0.003 | 0.003 | 0.004 | 0.004 |
| 16.50 | 0.001 | 0.001 | 0.002 | 0.003 | 0.003 | 0.004 |
| 17.50 | 0.002 | 0.002 | 0.002 | 0.003 | 0.003 | 0.003 |
| 18.50 | 0.003 | 0.003 | 0.003 | 0.003 | 0.003 | 0.003 |
| 19.50 | 0.003 | 0.002 | 0.002 | 0.002 | 0.002 | 0.002 |
| 20.50 | 0.001 | 0.001 | 0.001 | 0.001 | 0.001 | 0.001 |
| 21.50 | 0.000 | 0.000 | 0.001 | 0.001 | 0.001 | 0.001 |
| 22.50 | 0.000 | 0.000 | 0.000 | 0.001 | 0.001 | 0.001 |
| 23.50 | 0.000 | 0.000 | 0.000 | 0.000 | 0.001 | 0.001 |

The spectrum of Sn in 1/THz, smoothed by a Gaussian of σ = 0.60 THz, up to 54.5 THz and without the empty rows:

| THz | Harmonic | 300 K | 575 K | 850 K | 1150 K | 1425 K |
| --- | --- | --- | --- | --- | --- | --- |
| 0.50 | 0.064 | 0.062 | 0.052 | 0.056 | 0.066 | 0.074 |
| 1.50 | 0.138 | 0.138 | 0.140 | 0.146 | 0.151 | 0.159 |
| 2.50 | 0.121 | 0.130 | 0.136 | 0.139 | 0.135 | 0.131 |
| 3.50 | 0.103 | 0.099 | 0.100 | 0.092 | 0.088 | 0.079 |
| 4.50 | 0.052 | 0.050 | 0.049 | 0.046 | 0.045 | 0.043 |
| 5.50 | 0.043 | 0.042 | 0.039 | 0.037 | 0.038 | 0.039 |
| 6.50 | 0.050 | 0.053 | 0.054 | 0.058 | 0.059 | 0.062 |
| 7.50 | 0.072 | 0.082 | 0.086 | 0.087 | 0.088 | 0.089 |
| 8.50 | 0.100 | 0.095 | 0.090 | 0.082 | 0.081 | 0.078 |
| 9.50 | 0.058 | 0.048 | 0.047 | 0.045 | 0.043 | 0.043 |
| 10.50 | 0.012 | 0.015 | 0.017 | 0.018 | 0.018 | 0.018 |
| 11.50 | 0.003 | 0.005 | 0.007 | 0.008 | 0.009 | 0.010 |
| 12.50 | 0.000 | 0.002 | 0.004 | 0.005 | 0.007 | 0.009 |
| 13.50 | 0.001 | 0.002 | 0.004 | 0.006 | 0.008 | 0.011 |
| 14.50 | 0.005 | 0.006 | 0.009 | 0.012 | 0.014 | 0.017 |
| 15.50 | 0.007 | 0.013 | 0.020 | 0.025 | 0.027 | 0.027 |
| 16.50 | 0.034 | 0.050 | 0.053 | 0.045 | 0.038 | 0.031 |
| 17.50 | 0.072 | 0.056 | 0.047 | 0.040 | 0.032 | 0.027 |
| 18.50 | 0.035 | 0.029 | 0.026 | 0.024 | 0.021 | 0.018 |
| 19.50 | 0.018 | 0.012 | 0.009 | 0.010 | 0.010 | 0.010 |
| 20.50 | 0.003 | 0.002 | 0.003 | 0.004 | 0.004 | 0.005 |
| 21.50 | 0.000 | 0.001 | 0.001 | 0.002 | 0.002 | 0.003 |
| 22.50 | 0.000 | 0.000 | 0.001 | 0.001 | 0.001 | 0.002 |
| 23.50 | 0.000 | 0.000 | 0.001 | 0.001 | 0.001 | 0.001 |
| 24.50 | 0.000 | 0.000 | 0.000 | 0.001 | 0.001 | 0.001 |
| 25.50 | 0.000 | 0.000 | 0.000 | 0.000 | 0.001 | 0.001 |
| 26.50 | 0.000 | 0.000 | 0.000 | 0.000 | 0.001 | 0.001 |
| 27.50 | 0.000 | 0.000 | 0.000 | 0.000 | 0.001 | 0.001 |
| 28.50 | 0.000 | 0.000 | 0.000 | 0.000 | 0.001 | 0.001 |
| 29.50 | 0.000 | 0.000 | 0.000 | 0.001 | 0.001 | 0.001 |
| 30.50 | 0.000 | 0.000 | 0.000 | 0.000 | 0.000 | 0.001 |

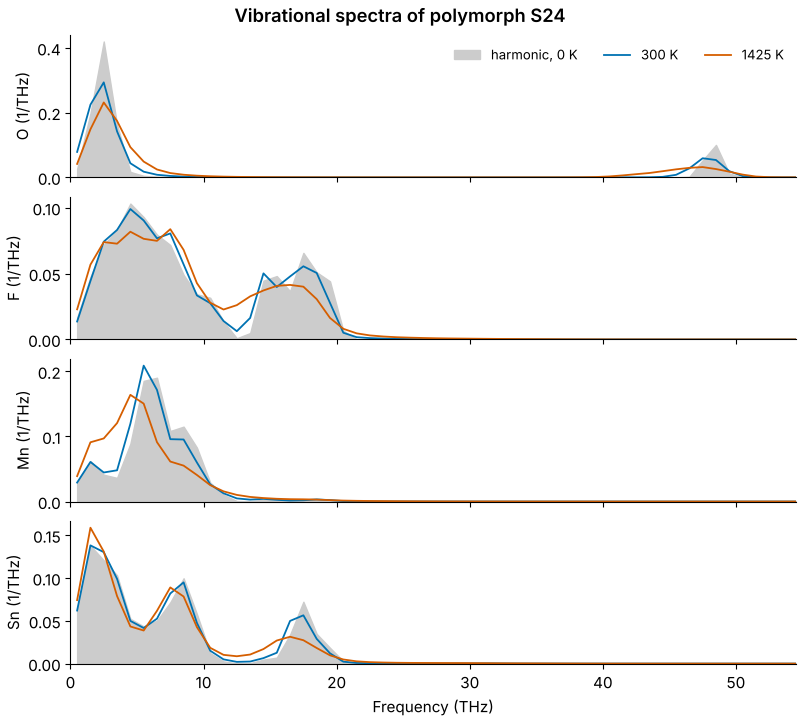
Each element's vibrational spectrum in polymorph S24, from its velocities at 300 and 1425 K, over the harmonic spectrum of the same box at 0 K (grey). Each curve has an area of 1.

Each element's mean frequency is the first moment of its spectrum before smoothing, from 0.2 THz to a quarter above the highest harmonic mode. Broad tails count in it, so it can rise while the peaks fall. The table has it in THz, with the error from the scatter between parts of the run, and its change from the harmonic one.

| Element | Harmonic | 300 K | 575 K | 850 K | 1150 K | 1425 K |
| --- | --- | --- | --- | --- | --- | --- |
| O | 10.09 | 10.37 ± 0.29 (+2.7%) | 12.96 ± 0.24 (+28.4%) | 12.61 ± 0.17 (+24.9%) | 10.68 ± 0.22 (+5.8%) | 11.68 ± 0.24 (+15.7%) |
| F | 8.98 | 8.97 ± 0.05 (−0.1%) | 9.00 ± 0.11 (+0.3%) | 9.12 ± 0.03 (+1.6%) | 8.91 ± 0.06 (−0.7%) | 8.84 ± 0.07 (−1.5%) |
| Mn | 6.25 | 6.10 ± 0.05 (−2.4%) | 6.06 ± 0.01 (−3.1%) | 5.82 ± 0.02 (−6.9%) | 5.65 ± 0.01 (−9.6%) | 5.47 ± 0.05 (−12.6%) |
| Sn | 6.85 | 6.85 ± 0.14 (−0.1%) | 6.93 ± 0.10 (+1.1%) | 6.88 ± 0.03 (+0.4%) | 6.71 ± 0.08 (−2.1%) | 6.61 ± 0.05 (−3.6%) |

In the runs beside the melt the potential warned, for 20% of the configurations, that its answers are less reliable.

## Ion migration in MnSnOF6, polymorph S24

Barriers to a vacancy's hops by the climbing-image nudged elastic band, and its diffusion by molecular dynamics, in a learned interatomic potential that is given the cell's charge. It asks whether any ion moves easily enough to conduct. Only single vacancies are followed. Interstitials, the cost of making a vacancy, its trapping by dopants, grain boundaries and electronic conduction are left out, and the nuclei are classical. Runs with vacancies were made only for F, which needn't be the most mobile ion. No barrier was checked in DFT.

### The cell

The hops below are between the numbered atoms of the cell as the potential relaxed it.

Relaxed again in the learned potential, the cell has 36 atoms, with a = 6.671, b = 8.087 and c = 10.720 Å, α = 90.0°, β = 90.0° and γ = 90.0°. Its volume is 16.065 Å³ per atom, 0.2% more than in r²SCAN+rVV10. This is the smallest cell with its shortest edges, and all directions below refer to it.

(This table is printed above, under “Molecular dynamics of MnSnOF6, polymorph S24”.)

### Hops of an F vacancy

Taking out one F ion leaves a cell of charge +1, by the nominal charges, and that was given to the potential. The box was 2×2×1 cells, with 144 sites and a width of 10.7 Å. All energies are differences at one charge. In Pma2 the cell's 24 F sites are of 10 kinds, with 177 distinct hops of up to 6.5 Å. The shortest, and any others needed to join the sites, were calculated, 33 in all. A longer hop, or a way through another element's sites, can be easier, so the barriers below are upper bounds in that respect.

For each hop both ends were relaxed, and a band of seven images between them was relaxed with its highest image climbing to the saddle, until no nudged force was over 0.03 eV/Å. Each band follows, with the moving ion's fractional coordinates. Energies are measured from the lowest point of all the bands, which is the vacancy's lowest form and can lie between two sites. A band can settle on a ridge or fail to converge, so those that failed, and those within 0.25 eV of the highest crossing, were tried twice more from other starts. The lowest is kept.

Hop 1 takes the ion from the site of atom 15 in cell [0 0 0] to that of atom 10. At the highest image its neighbours are Sn at 1.92, Mn at 2.09, F at 2.63, F at 2.63, F at 2.73, F at 2.73 Å. The tries that converged had saddles at 0.020, 0.020 and 0.020 eV.

| Path (Å) | x | y | z | Energy (eV) |
| --- | --- | --- | --- | --- |
| 0.00 | 0.466 | 0.750 | 0.710 | 0.020 |
| 0.13 | 0.467 | 0.751 | 0.713 | 0.016 |
| 0.25 | 0.469 | 0.752 | 0.718 | 0.014 |
| 0.39 | 0.472 | 0.753 | 0.724 | 0.012 |
| 0.54 | 0.478 | 0.753 | 0.732 | 0.010 |
| 0.71 | 0.487 | 0.753 | 0.743 | 0.008 |
| 0.90 | 0.498 | 0.752 | 0.756 | 0.005 |
| 1.11 | 0.510 | 0.752 | 0.771 | 0.002 |
| 1.32 | 0.522 | 0.750 | 0.786 | 0.002 |

Hop 2 takes the ion from the site of atom 19 in cell [0 0 0] to that of atom 13. At the highest image its neighbours are Sn at 1.91, Mn at 2.06, F at 2.61, F at 2.61, F at 2.70, F at 2.71 Å. The tries that converged had saddles at 0.016, 0.016 and 0.015 eV.

| Path (Å) | x | y | z | Energy (eV) |
| --- | --- | --- | --- | --- |
| 0.00 | 0.555 | 0.250 | 0.788 | 0.008 |
| 0.17 | 0.545 | 0.250 | 0.778 | 0.010 |
| 0.33 | 0.534 | 0.249 | 0.767 | 0.013 |
| 0.49 | 0.524 | 0.249 | 0.756 | 0.015 |
| 0.65 | 0.515 | 0.249 | 0.744 | 0.015 |
| 0.79 | 0.507 | 0.249 | 0.734 | 0.013 |
| 0.94 | 0.499 | 0.249 | 0.724 | 0.012 |
| 1.08 | 0.493 | 0.250 | 0.716 | 0.012 |
| 1.22 | 0.488 | 0.250 | 0.709 | 0.014 |

Hop 3 takes the ion from the site of atom 17 in cell [0 0 0] to that of atom 6. At the highest image its neighbours are Sn at 1.89, F at 2.71, F at 2.72, F at 2.89, F at 2.97, Mn at 3.10 Å.

| Path (Å) | x | y | z | Energy (eV) |
| --- | --- | --- | --- | --- |
| 0.00 | 0.274 | 0.528 | 0.843 | 0.467 |
| 0.35 | 0.272 | 0.542 | 0.864 | 0.487 |
| 0.68 | 0.265 | 0.563 | 0.887 | 0.553 |
| 1.02 | 0.258 | 0.587 | 0.908 | 0.610 |
| 1.35 | 0.252 | 0.613 | 0.929 | 0.633 |
| 1.66 | 0.248 | 0.638 | 0.945 | 0.616 |
| 1.97 | 0.246 | 0.662 | 0.961 | 0.558 |
| 2.30 | 0.241 | 0.688 | 0.974 | 0.503 |
| 2.64 | 0.230 | 0.712 | 0.983 | 0.496 |

Hop 4 takes the ion from the site of atom 17 in cell [0 0 0] to that of atom 12. At the highest image its neighbours are Sn at 1.89, F at 2.67, O at 2.73, F at 2.74, F at 2.98, F at 3.03 Å. The tries that converged had saddles at 1.201 and 0.669 eV.

| Path (Å) | x | y | z | Energy (eV) |
| --- | --- | --- | --- | --- |
| 0.00 | 0.255 | 0.528 | 0.817 | 0.495 |
| 0.31 | 0.231 | 0.536 | 0.808 | 0.506 |
| 0.62 | 0.200 | 0.553 | 0.801 | 0.556 |
| 0.92 | 0.169 | 0.574 | 0.794 | 0.621 |
| 1.21 | 0.141 | 0.596 | 0.788 | 0.660 |
| 1.49 | 0.117 | 0.618 | 0.782 | 0.669 |
| 1.92 | 0.082 | 0.653 | 0.772 | 0.617 |
| 2.34 | 0.056 | 0.687 | 0.764 | 0.522 |
| 2.75 | 0.038 | 0.717 | 0.761 | 0.498 |

Hop 6 takes the ion from the site of atom 28 in cell [0 0 0] to that of atom 22. At the highest image its neighbours are Sn at 1.89, F at 2.71, F at 2.72, O at 2.79, F at 2.98, F at 2.99 Å.

| Path (Å) | x | y | z | Energy (eV) |
| --- | --- | --- | --- | --- |
| 0.00 | 0.769 | 0.027 | 0.687 | 0.533 |
| 0.36 | 0.797 | 0.037 | 0.698 | 0.545 |
| 0.72 | 0.831 | 0.056 | 0.709 | 0.605 |
| 1.07 | 0.865 | 0.081 | 0.719 | 0.672 |
| 1.43 | 0.898 | 0.109 | 0.727 | 0.700 |
| 1.78 | 0.927 | 0.137 | 0.734 | 0.679 |
| 2.13 | 0.953 | 0.166 | 0.740 | 0.608 |
| 2.50 | 0.974 | 0.195 | 0.744 | 0.541 |
| 2.88 | 0.985 | 0.219 | 0.744 | 0.536 |

Hop 7 takes the ion from the site of atom 9 in cell [0 0 0] to that of atom 7. At the highest image its neighbours are Sn at 1.90, F at 2.53, Mn at 2.68, F at 2.68, F at 2.78, O at 2.85 Å. The tries that converged had saddles at 0.579, 0.581 and 0.580 eV.

| Path (Å) | x | y | z | Energy (eV) |
| --- | --- | --- | --- | --- |
| 0.00 | 0.447 | 0.736 | 0.359 | 0.531 |
| 0.45 | 0.458 | 0.710 | 0.356 | 0.533 |
| 0.89 | 0.479 | 0.676 | 0.355 | 0.554 |
| 1.32 | 0.509 | 0.640 | 0.362 | 0.579 |
| 1.88 | 0.559 | 0.594 | 0.363 | 0.504 |
| 2.43 | 0.615 | 0.555 | 0.356 | 0.312 |
| 2.98 | 0.671 | 0.529 | 0.346 | 0.110 |
| 3.52 | 0.711 | 0.518 | 0.337 | 0.034 |
| 4.07 | 0.743 | 0.514 | 0.331 | 0.009 |

Hop 8 takes the ion from the site of atom 28 in cell [0 0 0] to that of atom 19. At the highest image its neighbours are Sn at 1.90, F at 2.54, F at 2.68, Mn at 2.76, F at 2.79, F at 3.13 Å. The tries that converged had saddles at 0.580, 1.205 and 0.582 eV.

| Path (Å) | x | y | z | Energy (eV) |
| --- | --- | --- | --- | --- |
| 0.00 | 0.751 | 0.014 | 0.676 | 0.015 |
| 0.54 | 0.743 | 0.018 | 0.699 | 0.044 |
| 1.08 | 0.730 | 0.027 | 0.727 | 0.132 |
| 1.62 | 0.713 | 0.051 | 0.760 | 0.322 |
| 2.16 | 0.691 | 0.089 | 0.794 | 0.509 |
| 2.72 | 0.663 | 0.135 | 0.821 | 0.580 |
| 3.13 | 0.638 | 0.170 | 0.833 | 0.560 |
| 3.56 | 0.622 | 0.206 | 0.844 | 0.534 |
| 4.00 | 0.617 | 0.235 | 0.849 | 0.536 |

Hop 9 takes the ion from the site of atom 24 in cell [0 0 0] to that of atom 20. At the highest image its neighbours are Sn at 1.90, F at 2.52, Mn at 2.70, F at 2.70, F at 2.81, F at 3.07 Å. The tries that converged had saddles at 0.570, 0.566 and 0.569 eV.

| Path (Å) | x | y | z | Energy (eV) |
| --- | --- | --- | --- | --- |
| 0.00 | 0.279 | 0.486 | 0.167 | 0.019 |
| 0.54 | 0.324 | 0.480 | 0.157 | 0.051 |
| 1.08 | 0.377 | 0.462 | 0.142 | 0.175 |
| 1.60 | 0.432 | 0.430 | 0.130 | 0.379 |
| 2.12 | 0.483 | 0.390 | 0.124 | 0.518 |
| 2.63 | 0.525 | 0.349 | 0.129 | 0.566 |
| 3.00 | 0.551 | 0.319 | 0.136 | 0.541 |
| 3.37 | 0.570 | 0.288 | 0.139 | 0.508 |
| 3.74 | 0.581 | 0.259 | 0.140 | 0.496 |

Hop 10 takes the ion from the site of atom 18 in cell [0 0 0] to that of atom 15. At the highest image its neighbours are Sn at 1.90, F at 2.53, O at 2.68, F at 2.70, F at 2.73, Mn at 2.75 Å. The tries that converged had saddles at 0.585, 0.585 and 0.586 eV.

| Path (Å) | x | y | z | Energy (eV) |
| --- | --- | --- | --- | --- |
| 0.00 | 0.260 | 0.987 | 0.831 | 0.001 |
| 0.59 | 0.277 | 0.984 | 0.814 | 0.026 |
| 1.18 | 0.295 | 0.977 | 0.793 | 0.092 |
| 1.77 | 0.318 | 0.957 | 0.761 | 0.261 |
| 2.35 | 0.342 | 0.920 | 0.727 | 0.498 |
| 2.94 | 0.368 | 0.873 | 0.696 | 0.585 |
| 3.44 | 0.393 | 0.831 | 0.677 | 0.541 |
| 3.94 | 0.406 | 0.793 | 0.662 | 0.498 |
| 4.45 | 0.411 | 0.762 | 0.653 | 0.495 |

Hop 11 takes the ion from the site of atom 9 in cell [0 0 0] to that of atom 5. At the highest image its neighbours are Sn at 2.03, Mn at 2.10, F at 2.52, F at 2.88, F at 2.88, O at 2.93 Å.

| Path (Å) | x | y | z | Energy (eV) |
| --- | --- | --- | --- | --- |
| 0.00 | 0.428 | 0.749 | 0.365 | 1.182 |
| 0.68 | 0.448 | 0.749 | 0.360 | 0.604 |
| 1.36 | 0.450 | 0.750 | 0.345 | 0.513 |
| 2.04 | 0.489 | 0.750 | 0.378 | 0.617 |
| 2.71 | 0.547 | 0.750 | 0.420 | 0.619 |
| 3.38 | 0.618 | 0.750 | 0.455 | 0.414 |
| 4.06 | 0.694 | 0.750 | 0.480 | 0.138 |
| 4.73 | 0.756 | 0.750 | 0.494 | 0.040 |
| 5.40 | 0.795 | 0.750 | 0.504 | 0.009 |

Hop 12 takes the ion from the site of atom 12 in cell [0 0 0] to that of atom 6. At the highest image its neighbours are Sn at 2.02, Mn at 2.03, F at 2.77, F at 2.80, F at 2.81, F at 2.94 Å.

| Path (Å) | x | y | z | Energy (eV) |
| --- | --- | --- | --- | --- |
| 0.00 | 0.027 | 0.750 | 0.742 | 0.467 |
| 0.53 | 0.019 | 0.747 | 0.777 | 0.521 |
| 1.06 | 0.023 | 0.747 | 0.818 | 0.712 |
| 1.59 | 0.043 | 0.747 | 0.859 | 0.950 |
| 2.13 | 0.073 | 0.746 | 0.901 | 1.039 |
| 2.68 | 0.117 | 0.747 | 0.940 | 0.962 |
| 3.24 | 0.167 | 0.747 | 0.973 | 0.701 |
| 3.81 | 0.208 | 0.750 | 0.990 | 0.677 |
| 4.38 | 0.213 | 0.750 | 0.994 | 1.201 |

Hop 13 takes the ion from the site of atom 22 in cell [0 0 0] to that of atom 19. At the highest image its neighbours are Sn at 2.02, Mn at 2.10, F at 2.51, F at 2.87, F at 2.87, F at 3.02 Å.

| Path (Å) | x | y | z | Energy (eV) |
| --- | --- | --- | --- | --- |
| 0.00 | 0.989 | 0.250 | 0.773 | 0.014 |
| 0.60 | 0.969 | 0.249 | 0.783 | 0.044 |
| 1.20 | 0.913 | 0.249 | 0.807 | 0.261 |
| 1.81 | 0.840 | 0.249 | 0.827 | 0.531 |
| 2.43 | 0.758 | 0.249 | 0.840 | 0.684 |
| 3.07 | 0.674 | 0.249 | 0.842 | 0.657 |
| 3.73 | 0.608 | 0.249 | 0.839 | 0.528 |
| 4.41 | 0.619 | 0.250 | 0.847 | 0.619 |
| 5.09 | 0.612 | 0.250 | 0.858 | 1.161 |

Hop 14 takes the ion from the site of atom 20 in cell [0 0 0] to that of atom 14. At the highest image its neighbours are Sn at 1.89, F at 2.67, F at 2.68, F at 2.69, F at 2.85, Mn at 3.14 Å.

| Path (Å) | x | y | z | Energy (eV) |
| --- | --- | --- | --- | --- |
| 0.00 | 0.579 | 0.250 | 0.153 | 0.468 |
| 0.40 | 0.559 | 0.254 | 0.136 | 0.504 |
| 0.78 | 0.533 | 0.256 | 0.111 | 0.600 |
| 1.17 | 0.501 | 0.257 | 0.087 | 0.631 |
| 1.70 | 0.448 | 0.257 | 0.058 | 0.555 |
| 2.24 | 0.389 | 0.256 | 0.032 | 0.330 |
| 2.78 | 0.325 | 0.255 | 0.015 | 0.122 |
| 3.31 | 0.263 | 0.254 | 0.005 | 0.046 |
| 3.83 | 0.208 | 0.250 | -0.001 | 0.020 |

Hop 15 takes the ion from the site of atom 15 in cell [0 0 0] to that of atom 12. At the highest image its neighbours are Sn at 2.03, Mn at 2.09, F at 2.51, F at 2.89, F at 2.90, O at 2.90 Å.

| Path (Å) | x | y | z | Energy (eV) |
| --- | --- | --- | --- | --- |
| 0.00 | 0.417 | 0.750 | 0.642 | 1.202 |
| 0.69 | 0.414 | 0.750 | 0.655 | 0.596 |
| 1.38 | 0.367 | 0.751 | 0.660 | 0.644 |
| 2.06 | 0.282 | 0.751 | 0.662 | 0.754 |
| 2.73 | 0.194 | 0.752 | 0.675 | 0.633 |
| 3.39 | 0.113 | 0.751 | 0.695 | 0.329 |
| 4.03 | 0.053 | 0.751 | 0.719 | 0.082 |
| 4.66 | 0.029 | 0.751 | 0.731 | 0.026 |
| 5.29 | 0.011 | 0.750 | 0.739 | 0.000 |

Hop 19 takes the ion from the site of atom 22 in cell [−1 1 0] to that of atom 18. At the highest image its neighbours are Mn at 1.96, O at 2.69, F at 2.83, F at 2.85, F at 2.92, Sn at 2.93 Å. The tries that converged had saddles at 1.865 and 1.866 eV.

| Path (Å) | x | y | z | Energy (eV) |
| --- | --- | --- | --- | --- |
| 0.00 | 0.003 | 1.231 | 0.749 | 0.496 |
| 0.58 | 0.014 | 1.208 | 0.752 | 0.519 |
| 1.16 | 0.023 | 1.178 | 0.757 | 0.639 |
| 1.73 | 0.055 | 1.128 | 0.767 | 1.294 |
| 2.30 | 0.106 | 1.086 | 0.780 | 1.865 |
| 3.31 | 0.203 | 1.018 | 0.800 | 0.775 |
| 4.32 | 0.261 | 1.004 | 0.815 | 0.569 |
| 5.35 | 0.237 | 1.008 | 0.807 | 1.223 |
| 6.38 | 0.278 | 0.997 | 0.819 | 1.161 |

Hop 20 takes the ion from the site of atom 25 in cell [1 1 0] to that of atom 8. At the highest image its neighbours are Mn at 1.97, F at 2.84, F at 2.85, Sn at 2.90, Sn at 2.95, F at 2.99 Å. The tries that converged had saddles at 1.799 and 1.796 eV.

| Path (Å) | x | y | z | Energy (eV) |
| --- | --- | --- | --- | --- |
| 0.00 | 1.020 | 1.232 | 0.244 | 0.531 |
| 0.65 | 1.010 | 1.212 | 0.247 | 0.547 |
| 1.30 | 1.000 | 1.186 | 0.250 | 0.630 |
| 1.95 | 0.972 | 1.135 | 0.256 | 1.106 |
| 2.60 | 0.915 | 1.087 | 0.270 | 1.796 |
| 3.74 | 0.811 | 1.017 | 0.296 | 0.685 |
| 4.89 | 0.758 | 1.006 | 0.311 | 0.513 |
| 6.06 | 0.775 | 1.009 | 0.305 | 1.230 |
| 7.20 | 0.743 | 0.997 | 0.316 | 1.202 |

Hop 21 takes the ion from the site of atom 27 in cell [0 0 0] to that of atom 15. At the highest image its neighbours are Mn at 2.05, F at 2.47, Sn at 2.50, F at 2.65, Sn at 2.71, F at 2.84 Å. The tries that converged had saddles at 1.311, 1.311 and 1.304 eV.

| Path (Å) | x | y | z | Energy (eV) |
| --- | --- | --- | --- | --- |
| 0.00 | 0.723 | 0.498 | 0.671 | 0.001 |
| 0.70 | 0.703 | 0.503 | 0.670 | 0.038 |
| 1.40 | 0.670 | 0.510 | 0.674 | 0.170 |
| 2.11 | 0.617 | 0.527 | 0.679 | 0.576 |
| 2.83 | 0.553 | 0.575 | 0.685 | 1.304 |
| 3.43 | 0.499 | 0.624 | 0.681 | 0.908 |
| 4.05 | 0.464 | 0.672 | 0.665 | 0.643 |
| 4.67 | 0.441 | 0.711 | 0.654 | 0.539 |
| 5.28 | 0.427 | 0.737 | 0.649 | 0.535 |

Hop 22 takes the ion from the site of atom 24 in cell [0 0 0] to that of atom 16. At the highest image its neighbours are Mn at 2.06, F at 2.47, Sn at 2.48, F at 2.63, Sn at 2.69, F at 2.84 Å. The tries that converged had saddles at 1.246, 1.244 and 1.243 eV.

| Path (Å) | x | y | z | Energy (eV) |
| --- | --- | --- | --- | --- |
| 0.00 | 0.297 | 0.498 | 0.168 | 0.014 |
| 0.64 | 0.325 | 0.504 | 0.169 | 0.051 |
| 1.30 | 0.360 | 0.512 | 0.174 | 0.188 |
| 1.96 | 0.411 | 0.528 | 0.179 | 0.595 |
| 2.63 | 0.471 | 0.572 | 0.184 | 1.243 |
| 3.23 | 0.523 | 0.620 | 0.178 | 0.873 |
| 3.82 | 0.558 | 0.665 | 0.162 | 0.622 |
| 4.41 | 0.582 | 0.705 | 0.151 | 0.513 |
| 5.00 | 0.597 | 0.736 | 0.148 | 0.497 |

Hop 23 takes the ion from the site of atom 27 in cell [0 0 0] to that of atom 10. At the highest image its neighbours are Mn at 2.07, Sn at 2.43, F at 2.45, F at 2.66, Sn at 2.66, F at 2.82 Å. The tries that converged had saddles at 1.235, 1.233 and 1.232 eV.

| Path (Å) | x | y | z | Energy (eV) |
| --- | --- | --- | --- | --- |
| 0.00 | 0.734 | 0.498 | 0.681 | 0.020 |
| 0.67 | 0.724 | 0.503 | 0.700 | 0.068 |
| 1.34 | 0.702 | 0.511 | 0.718 | 0.225 |
| 2.03 | 0.666 | 0.527 | 0.741 | 0.606 |
| 2.72 | 0.619 | 0.571 | 0.767 | 1.232 |
| 3.34 | 0.599 | 0.621 | 0.798 | 0.912 |
| 3.95 | 0.600 | 0.665 | 0.825 | 0.674 |
| 4.56 | 0.599 | 0.705 | 0.844 | 0.554 |
| 5.16 | 0.594 | 0.737 | 0.856 | 0.536 |

Hop 24 takes the ion from the site of atom 23 in cell [0 1 0] to that of atom 9. At the highest image its neighbours are Mn at 2.10, Sn at 2.36, F at 2.44, Sn at 2.59, F at 2.63, F at 2.77 Å. The tries that converged had saddles at 1.159, 1.178 and 1.160 eV.

| Path (Å) | x | y | z | Energy (eV) |
| --- | --- | --- | --- | --- |
| 0.00 | 0.288 | 1.003 | 0.174 | 0.009 |
| 0.76 | 0.304 | 0.997 | 0.189 | 0.050 |
| 1.54 | 0.327 | 0.988 | 0.207 | 0.195 |
| 2.32 | 0.362 | 0.974 | 0.230 | 0.546 |
| 3.11 | 0.415 | 0.929 | 0.259 | 1.159 |
| 3.84 | 0.431 | 0.873 | 0.294 | 0.843 |
| 4.57 | 0.431 | 0.825 | 0.324 | 0.602 |
| 5.30 | 0.432 | 0.788 | 0.344 | 0.501 |
| 6.03 | 0.433 | 0.762 | 0.356 | 0.497 |

Hop 25 takes the ion from the site of atom 16 in cell [0 0 1] to that of atom 10. At the highest image its neighbours are Sn at 2.30, Mn at 2.31, Sn at 2.40, F at 2.70, F at 2.77, F at 2.84 Å. The tries that converged had saddles at 0.719, 0.727 and 0.728 eV.

| Path (Å) | x | y | z | Energy (eV) |
| --- | --- | --- | --- | --- |
| 0.00 | 0.600 | 0.750 | 1.140 | 0.020 |
| 1.19 | 0.576 | 0.750 | 1.132 | 0.063 |
| 2.39 | 0.551 | 0.750 | 1.119 | 0.245 |
| 3.59 | 0.506 | 0.750 | 1.076 | 0.719 |
| 4.85 | 0.462 | 0.750 | 1.033 | 0.334 |
| 6.10 | 0.450 | 0.750 | 1.006 | 0.183 |
| 7.32 | 0.444 | 0.750 | 0.989 | 0.114 |
| 8.53 | 0.502 | 0.750 | 0.932 | 0.209 |
| 9.73 | 0.563 | 0.750 | 0.876 | 0.014 |

Hop 26 takes the ion from the site of atom 15 in cell [0 0 0] to that of atom 5. At the highest image its neighbours are Mn at 2.00, Sn at 2.73, F at 2.73, Sn at 2.74, F at 2.78, F at 2.79 Å.

| Path (Å) | x | y | z | Energy (eV) |
| --- | --- | --- | --- | --- |
| 0.00 | 0.427 | 0.750 | 0.657 | 0.519 |
| 1.05 | 0.450 | 0.750 | 0.649 | 0.546 |
| 2.12 | 0.477 | 0.750 | 0.633 | 0.739 |
| 3.18 | 0.547 | 0.750 | 0.579 | 1.746 |
| 4.05 | 0.625 | 0.750 | 0.532 | 0.786 |
| 4.92 | 0.703 | 0.751 | 0.512 | 0.351 |
| 5.78 | 0.770 | 0.751 | 0.498 | 0.134 |
| 6.63 | 0.808 | 0.751 | 0.488 | 0.038 |
| 7.48 | 0.828 | 0.749 | 0.481 | 0.002 |

Hop 28 takes the ion from the site of atom 21 in cell [0 0 0] to that of atom 13. At the highest image its neighbours are Sn at 2.28, Mn at 2.33, Sn at 2.45, F at 2.65, F at 2.81, F at 2.86 Å. The tries that converged had saddles at 0.835, 0.834 and 0.830 eV.

| Path (Å) | x | y | z | Energy (eV) |
| --- | --- | --- | --- | --- |
| 0.00 | 0.420 | 0.250 | 0.351 | 0.008 |
| 1.22 | 0.443 | 0.251 | 0.362 | 0.065 |
| 2.45 | 0.467 | 0.251 | 0.377 | 0.261 |
| 3.70 | 0.512 | 0.251 | 0.425 | 0.830 |
| 4.97 | 0.551 | 0.251 | 0.467 | 0.472 |
| 6.21 | 0.561 | 0.251 | 0.493 | 0.311 |
| 7.42 | 0.563 | 0.251 | 0.517 | 0.252 |
| 8.61 | 0.494 | 0.251 | 0.584 | 0.246 |
| 9.79 | 0.454 | 0.250 | 0.631 | 0.002 |

Hop 29 takes the ion from the site of atom 12 in cell [1 0 0] to that of atom 10. At the highest image its neighbours are Mn at 1.89, F at 2.90, F at 2.90, F at 3.00, Sn at 3.35, F at 3.37 Å.

| Path (Å) | x | y | z | Energy (eV) |
| --- | --- | --- | --- | --- |
| 0.00 | 1.009 | 0.750 | 0.775 | 0.020 |
| 0.62 | 0.985 | 0.751 | 0.792 | 0.079 |
| 1.25 | 0.943 | 0.751 | 0.820 | 0.572 |
| 1.87 | 0.866 | 0.751 | 0.836 | 1.739 |
| 2.49 | 0.784 | 0.751 | 0.846 | 2.105 |
| 3.45 | 0.656 | 0.751 | 0.848 | 1.041 |
| 4.42 | 0.598 | 0.752 | 0.853 | 0.532 |
| 5.38 | 0.612 | 0.752 | 0.855 | 1.283 |
| 6.31 | 0.579 | 0.750 | 0.853 | 1.200 |

Hop 30 takes the ion from the site of atom 22 in cell [−1 0 −1] to that of atom 14. At the highest image its neighbours are Mn at 1.90, F at 2.90, F at 2.90, F at 3.14, Sn at 3.33, Sn at 3.40 Å.

| Path (Å) | x | y | z | Energy (eV) |
| --- | --- | --- | --- | --- |
| 0.00 | -0.005 | 0.251 | -0.250 | 1.153 |
| 1.17 | 0.002 | 0.250 | -0.220 | 1.235 |
| 2.35 | -0.001 | 0.250 | -0.243 | 0.471 |
| 3.53 | -0.010 | 0.250 | -0.175 | 0.890 |
| 4.71 | 0.056 | 0.250 | -0.087 | 2.344 |
| 5.78 | 0.140 | 0.250 | -0.017 | 0.992 |
| 6.85 | 0.203 | 0.250 | 0.003 | 0.553 |
| 7.93 | 0.187 | 0.251 | -0.009 | 1.241 |
| 9.00 | 0.214 | 0.250 | 0.009 | 1.162 |

Hop 31 takes the ion from the site of atom 11 in cell [−1 0 0] to that of atom 9. At the highest image its neighbours are Mn at 1.89, O at 2.82, O at 2.82, F at 2.89, F at 2.89, F at 3.01 Å.

| Path (Å) | x | y | z | Energy (eV) |
| --- | --- | --- | --- | --- |
| 0.00 | 0.009 | 0.749 | 0.267 | 0.010 |
| 0.67 | 0.022 | 0.751 | 0.273 | 0.042 |
| 1.36 | 0.037 | 0.751 | 0.284 | 0.121 |
| 2.04 | 0.070 | 0.751 | 0.310 | 0.424 |
| 2.72 | 0.151 | 0.751 | 0.329 | 1.733 |
| 3.40 | 0.241 | 0.751 | 0.341 | 2.222 |
| 4.31 | 0.362 | 0.751 | 0.344 | 1.248 |
| 5.22 | 0.419 | 0.751 | 0.348 | 1.319 |
| 6.15 | 0.446 | 0.749 | 0.351 | 1.162 |

Hop 32 takes the ion from the site of atom 26 in cell [−1 0 0] to that of atom 25. At the highest image its neighbours are Mn at 1.89, O at 2.80, O at 2.80, F at 2.87, F at 2.87, O at 2.88 Å.

| Path (Å) | x | y | z | Energy (eV) |
| --- | --- | --- | --- | --- |
| 0.00 | -0.194 | 0.250 | 0.509 | 1.201 |
| 1.15 | -0.184 | 0.250 | 0.508 | 0.501 |
| 2.29 | -0.131 | 0.250 | 0.485 | 0.972 |
| 3.43 | -0.043 | 0.250 | 0.409 | 2.423 |
| 4.29 | 0.015 | 0.250 | 0.348 | 1.556 |
| 5.16 | 0.027 | 0.250 | 0.288 | 0.619 |
| 6.04 | 0.024 | 0.251 | 0.256 | 0.528 |
| 6.92 | 0.023 | 0.252 | 0.261 | 1.187 |
| 7.79 | 0.026 | 0.249 | 0.244 | 1.181 |

Hop 33 takes the ion from the site of atom 27 in cell [0 0 0] to that of atom 17. At the highest image its neighbours are Sn at 2.15, Sn at 2.18, F at 2.58, F at 2.59, F at 2.59, F at 2.60 Å.

| Path (Å) | x | y | z | Energy (eV) |
| --- | --- | --- | --- | --- |
| 0.00 | 0.725 | 0.495 | 0.681 | 0.496 |
| 0.80 | 0.694 | 0.501 | 0.696 | 0.526 |
| 1.60 | 0.653 | 0.506 | 0.711 | 0.708 |
| 2.40 | 0.592 | 0.504 | 0.729 | 1.054 |
| 3.22 | 0.514 | 0.499 | 0.752 | 1.126 |
| 4.05 | 0.433 | 0.493 | 0.775 | 1.060 |
| 4.88 | 0.372 | 0.493 | 0.793 | 0.739 |
| 5.69 | 0.332 | 0.499 | 0.806 | 0.572 |
| 6.49 | 0.297 | 0.506 | 0.819 | 0.533 |

A hop's forward barrier is its saddle less its start, and its backward one the saddle less its end. The last column is the furthest that any other atom ends from where it began, which is large when the hop rearranges its surroundings.

| Hop | Length (Å) | Start (eV) | Saddle (eV) | End (eV) | Forward (eV) | Back (eV) | Steps | Others move (Å) |
| --- | --- | --- | --- | --- | --- | --- | --- | --- |
| 1 | 2.53 | 0.020 | 0.020 | 0.002 | 0.000 | 0.017 | 68 | 0.40 |
| 2 | 2.53 | 0.008 | 0.015 | 0.014 | 0.007 | 0.001 | 54 | 0.27 |
| 3 | 2.73 | 0.467 | 0.633 | 0.496 | 0.166 | 0.137 | 59 | 0.41 |
| 4 | 2.73 | 0.495 | 0.669 | 0.498 | 0.173 | 0.171 | 57 | 0.44 |
| 5 | 2.74 | did not converge |  |  |  |  |  |  |
| 6 | 2.74 | 0.533 | 0.700 | 0.536 | 0.166 | 0.163 | 83 | 0.41 |
| 7 | 2.79 | 0.531 | 0.579 | 0.009 | 0.048 | 0.570 | 85 | 0.78 |
| 8 | 2.80 | 0.015 | 0.580 | 0.536 | 0.564 | 0.043 | 103 | 0.78 |
| 9 | 2.80 | 0.019 | 0.566 | 0.496 | 0.547 | 0.070 | 94 | 0.72 |
| 10 | 2.80 | 0.001 | 0.585 | 0.495 | 0.583 | 0.089 | 131 | 0.90 |
| 11 | 2.82 | 1.182 | 1.182 | 0.009 | 0.000 | 1.173 | 210 | 0.81 |
| 12 | 2.83 | 0.467 | 1.201 | 1.201 | 0.734 | 0.000 | 98 | 0.37 |
| 13 | 2.83 | 0.014 | 1.161 | 1.161 | 1.147 | 0.000 | 258 | 0.73 |
| 14 | 2.84 | 0.468 | 0.631 | 0.020 | 0.163 | 0.611 | 87 | 0.95 |
| 15 | 2.86 | 1.202 | 1.202 | 0.000 | 0.000 | 1.202 | 131 | 0.84 |
| 16 | 2.87 | did not converge |  |  |  |  |  |  |
| 17 | 2.93 | did not converge |  |  |  |  |  |  |
| 18 | 2.95 | did not converge |  |  |  |  |  |  |
| 19 | 2.97 | 0.496 | 1.865 | 1.161 | 1.369 | 0.704 | 123 | 0.31 |
| 20 | 2.97 | 0.531 | 1.796 | 1.202 | 1.265 | 0.594 | 215 | 0.30 |
| 21 | 2.98 | 0.001 | 1.304 | 0.535 | 1.303 | 0.769 | 147 | 0.91 |
| 22 | 2.99 | 0.014 | 1.243 | 0.497 | 1.229 | 0.746 | 136 | 0.80 |
| 23 | 3.01 | 0.020 | 1.232 | 0.536 | 1.212 | 0.696 | 134 | 0.70 |
| 24 | 3.01 | 0.009 | 1.159 | 0.497 | 1.150 | 0.662 | 188 | 0.78 |
| 25 | 3.09 | 0.020 | 0.719 | 0.014 | 0.698 | 0.705 | 378 | 0.82 |
| 26 | 3.10 | 0.519 | 1.746 | 0.002 | 1.227 | 1.745 | 363 | 1.03 |
| 27 | 3.11 | did not converge |  |  |  |  |  |  |
| 28 | 3.12 | 0.008 | 0.830 | 0.002 | 0.822 | 0.828 | 315 | 0.96 |
| 29 | 3.13 | 0.020 | 2.105 | 1.200 | 2.085 | 0.905 | 130 | 0.81 |
| 30 | 3.14 | 1.153 | 2.344 | 1.162 | 1.191 | 1.182 | 116 | 0.42 |
| 31 | 3.15 | 0.010 | 2.222 | 1.162 | 2.211 | 1.060 | 136 | 0.87 |
| 32 | 3.20 | 1.201 | 2.423 | 1.181 | 1.222 | 1.242 | 173 | 0.42 |
| 33 | 3.30 | 0.496 | 1.126 | 0.533 | 0.630 | 0.592 | 140 | 0.32 |

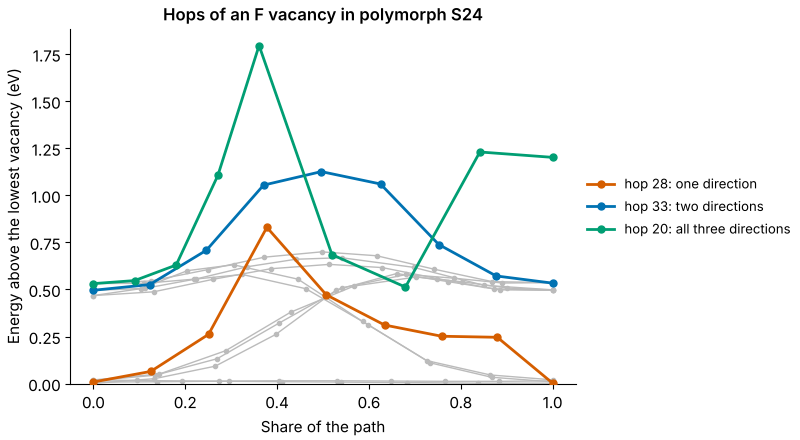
The energy along the ten lowest hops of an F vacancy in polymorph S24, and 3 more that open a way across, with a point for each image of the band. The coloured ones are those that first open a way across the crystal.

The ends also give a vacancy's energy on each kind of site. Where the lowest and highest differ, the vacancy can relax in more than one way.

| Atoms | Lowest end (eV) | Highest end (eV) |
| --- | --- | --- |
| 15 and 21 | 0.000 | 0.002 |
| 9 and 13 | 0.008 | 0.010 |
| 16 and 19 | 0.014 | 0.015 |
| 10 and 20 | 0.019 | 0.020 |
| 6 and 14 | 0.467 | 1.153 |
| 12 and 25 | 0.495 | 1.202 |
| 17, 18, 23 and 24 | 0.495 | 0.498 |
| 5 and 26 | 0.519 | 1.182 |
| 7, 8, 27 and 28 | 0.531 | 0.536 |
| 11 and 22 | 0.533 | 1.162 |

An easy hop may only rattle a vacancy between two sites. So the hops and their copies under the symmetry were added in order of their saddles, until they joined a site to its own image in another cell. That saddle, measured from the lowest vacancy, is the barrier to crossing the crystal.

| Crosses | Barrier (eV) | Set by hop |
| --- | --- | --- |
| along [0 0 1] | 0.830 | 28 |
| within the (1 0 0) planes | 1.126 | 33 |
| in all three directions | 1.796 | 20 |

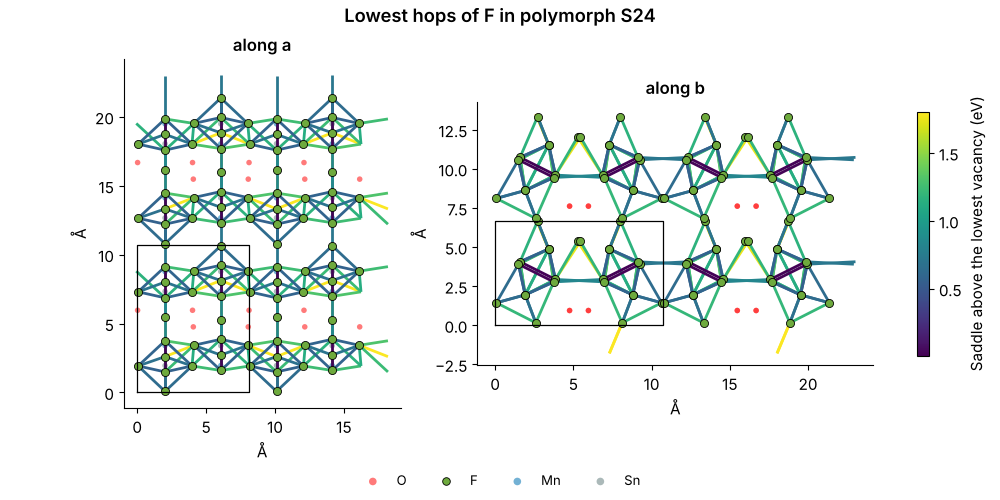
The F sites of polymorph S24 (outlined) and the hops between them whose saddles lie at most 1.80 eV above the lowest vacancy, drawn as straight lines and coloured by that height. They cross the crystal in all three directions. The black outline is the smallest cell (a, b, c = 6.67, 8.09, 10.72 Å; α, β, γ = 90°, 90°, 90°), whose axes needn't be the conventional cell's. Hops that overlap in projection may lie at different depths.

A vacancy's strain and charge reach its images, so the limiting hops were found again in 3×2×2 cells (432 sites, 16.2 Å wide). The largest of the changes in a hop's forward barrier, its backward barrier and its saddle's height above the band's lowest point is taken as the error, or 0.01 eV if it's less.

| Hop | The band's energies in the larger box (eV) | Forward and back there (eV) | In the first box (eV) |
| --- | --- | --- | --- |
| 20 | 0.000, 0.023, 0.127, 0.014, 0.334, 1.163, 0.328, 0.045, 0.011 | 1.163, 1.152 | 1.265, 0.594 |
| 33 | 0.000, 0.032, 0.261, 0.381, 0.499, 0.391, 0.241, 0.036, 0.000 | 0.499, 0.499 | 0.630, 0.592 |

In hop 20 the difference between the ends, or the band's dip below its start, changes by over 0.1 eV, so the vacancy relaxed differently in the larger box.

An F vacancy crosses the crystal along [0 0 1] over 0.83 eV, within the (1 0 0) planes over 1.13 ± 0.13 eV and in all three directions over 1.80 ± 0.56 eV. The error is the change in the limiting hop's own barrier in a larger box,
  though a way in more directions may need an earlier row's hop too, and share its error. It leaves out any change in that hop's height above the lowest vacancy, and the potential's own error. Of the 33 bands, 5 did not converge and are left out, so an easier way may exist.

With no vacancies put in, the molecular dynamics of the perfect crystal resolved a D for F at 850, 1150 and 1425 K (only as an upper limit at 850, 1150 and 1425 K). At 1425 K it was at most 3.7 × 10⁻⁶ cm²/s, with 121 of 192 atoms beyond 2 Å and 0 beyond 6 Å. Of the other atoms 10% went beyond 2 Å, so this may be a part of the box that slid, and not this ion's own motion.

### Diffusion of F with vacancies

A perfect crystal this small has no vacancies, so 4 of its 192 F ions were taken out, the first at random and the rest far from it, and the cell was given a charge of +4. That stands for a doped sample whose dopants don't trap the vacancies. Each run had the lattice of the perfect crystal at its temperature, settled for 10 ps and was followed for 120 ps. D is a sixth of the slope of the mean squared displacement, between a tenth and four tenths of the run, with an error from resampling the ions. A hop is a move of over 1.8 Å in 2 ps. A run counts if under a tenth of the other atoms ended over 2 Å from where they began, and either D is over three times its error with ten ions beyond 2 Å, or over twice its error with five beyond 6 Å.

| Time (ps) | 1030 K (Å²) | 1130 K (Å²) | 1230 K (Å²) | 1330 K (Å²) | 1420 K (Å²) |
| --- | --- | --- | --- | --- | --- |
| 0.1 | 0.388 | 0.418 | 0.457 | 0.492 | 0.524 |
| 0.2 | 0.602 | 0.653 | 0.731 | 0.818 | 0.875 |
| 0.3 | 0.683 | 0.750 | 0.859 | 1.003 | 1.079 |
| 0.6 | 0.737 | 0.835 | 0.993 | 1.240 | 1.365 |
| 1.1 | 0.829 | 0.988 | 1.183 | 1.508 | 1.698 |
| 2.0 | 1.003 | 1.207 | 1.464 | 1.880 | 2.167 |
| 3.6 | 1.273 | 1.547 | 1.920 | 2.409 | 2.930 |
| 6.6 | 1.672 | 2.064 | 2.676 | 3.271 | 4.001 |
| 12.0 | 2.304 | 2.757 | 3.799 | 4.414 | 5.335 |
| 18.0 | 2.772 | 3.366 | 4.806 | 5.432 | 6.325 |
| 24.0 | 3.158 | 3.877 | 5.463 | 6.299 | 7.123 |
| 30.0 | 3.377 | 4.082 | 5.951 | 7.027 | 7.783 |
| 36.0 | 3.589 | 4.558 | 6.238 | 7.797 | 8.628 |
| 42.0 | 3.779 | 4.777 | 6.601 | 8.360 | 9.174 |
| 48.0 | 3.814 | 4.953 | 6.994 | 9.024 | 9.776 |

The Nernst–Einstein conductivity is σ = n q² D / kT, which takes the ions to move independently. The second conductivity uses the displacement of all the ions together over 5 ps, which includes their correlations but is noisier, and counts hops that are later undone. Where under two ions went beyond 6 Å, the motion may be only local, and both are upper limits.

| T (K) | Hops | Ions beyond 2 Å | Beyond 6 Å | Other atoms moved (%) | D (cm²/s) | Principal values of D (cm²/s) | σ, independent (S/cm) | σ, together (S/cm) |
| --- | --- | --- | --- | --- | --- | --- | --- | --- |
| 1030 | 352 | 77 | 0 | 0 | at most 6.92e-7 ± 7.16e-8 | 1.04e-6, 1.03e-6, 0 | 4.93e-2 | 1.77e-1 ± 2.68e-2 |
| 1130 | 480 | 89 | 0 | 0 | at most 1.00e-6 ± 7.40e-8 | 1.46e-6, 1.41e-6, 1.34e-7 | 6.47e-2 | 2.22e-1 ± 4.34e-2 |
| 1230 | 680 | 97 | 3 | 32 | not given |  |  |  |
| 1330 | 980 | 142 | 14 | 45 | not given |  |  |  |
| 1420 | 1321 | 154 | 32 | 48 | not given |  |  |  |

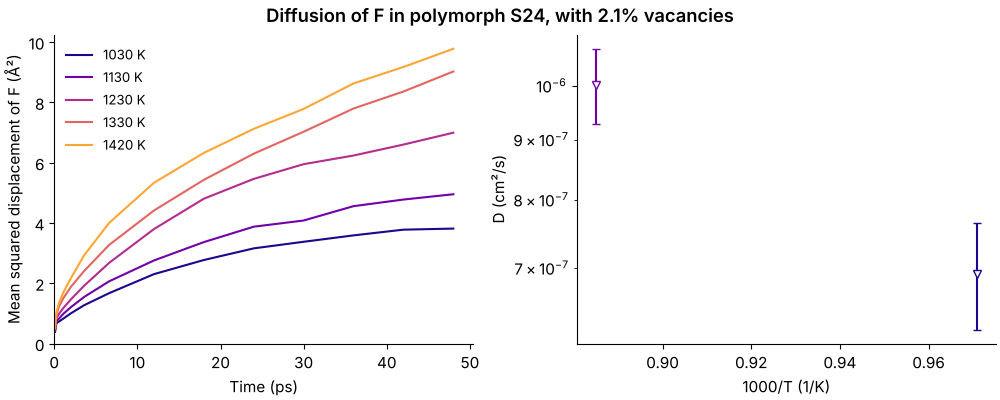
The mean squared displacement of F in polymorph S24 with 2.1% of its sites empty, and its diffusion coefficient against inverse temperature in the runs with a resolved D and an intact framework. Open triangles are upper limits, from runs in which under two ions went 6 Å, and no line is fitted to them.

At 1130 K the slope is 0.06005 Å²/ps, so D = 0.06005/6 Å²/ps = 1.00 × 10⁻⁶ cm²/s. There n = 188/4786 Å³ = 3.93 × 10²² cm⁻³, q = e and kT = 0.0974 eV. So σ = 3.93 × 10²² × 1.602 × 10⁻¹⁹ × 1.00 × 10⁻⁶ / 0.0974 = 6.47 × 10⁻² S/cm.

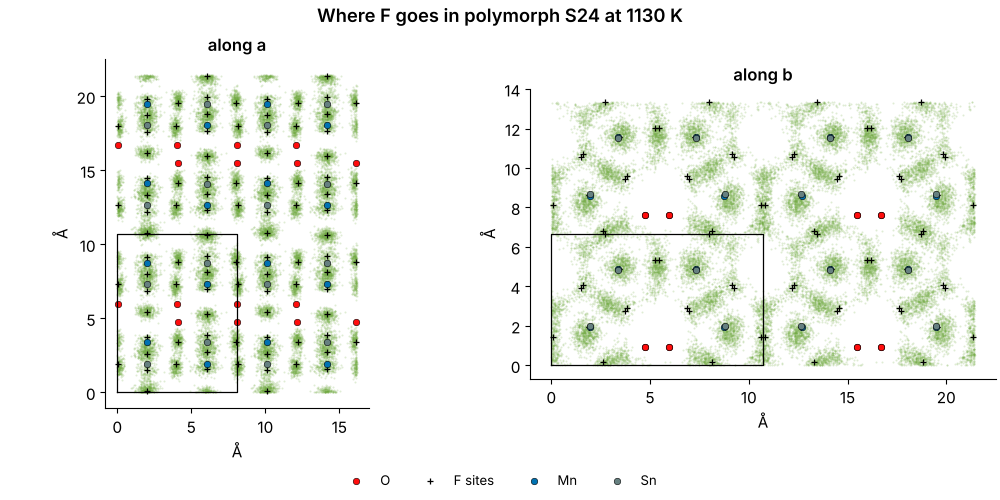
The positions that F took in polymorph S24 at 1130 K (small dots), from 40 frames folded into one cell and repeated. Crosses are its sites at rest, and circles the other atoms.

With 4 vacancies on 192 F sites (2.1%), F has a D of at most 1.0 × 10⁻⁶ cm²/s at 1130 K, which by Nernst and Einstein is a conductivity of at most 6.5 × 10⁻² S/cm. Under three of the runs that count showed ions travelling beyond 6 Å, which is too few for an activation energy. In no run that counts did two ions go beyond 6 Å, so transport over long distances wasn't shown, and the conductivity may be only an upper limit. The number of vacancies was chosen and not calculated. The perfect crystal's D at 1150 K is 3.16 × 10⁻⁶/1.00 × 10⁻⁶ = 316% of that with vacancies at 1130 K. The perfect crystal's is only an upper limit, as under two of its atoms went 6 Å.

